# Simulated properties of K6Rb6Tl6Hg7Au7F32, polymorph S57

The nominal charges in K6Rb6Tl6Hg7Au7F32 are K +1, Rb +1, Tl +1, Hg +1, Au +1 and F -1. A structure search gave the polymorphs and their orderings their names. “The learned potential” is the interatomic potential of that search. These logs supplement a report on the compound, whose other calculations supply the inputs that aren't derived here.

S57, an ordered state, as relaxed in r²SCAN+rVV10 with no U, in fractional coordinates:
P1; a 6.857, b 11.194, c 16.830, α 74.5, β 78.6, γ 84.4
K 0.424 0.154 0.931
K 0.618 0.980 0.544
K 0.685 0.693 0.418
K 0.209 0.879 0.451
K 0.364 0.818 0.037
K 0.357 0.947 0.789
Rb 0.344 0.502 0.860
Rb 0.448 0.342 0.650
Rb 0.876 0.709 0.740
Rb 0.918 0.746 0.972
Rb 0.050 0.538 0.552
Rb 0.051 0.078 0.586
Tl 0.455 0.677 0.644
Tl 0.816 0.031 0.799
Tl 0.184 0.726 0.263
Tl 0.839 0.392 0.018
Tl 0.746 0.343 0.444
Tl 0.900 0.349 0.810
Hg 0.719 0.926 0.173
Hg 0.928 0.077 0.025
Hg 0.284 0.314 0.393
Hg 0.246 0.075 0.178
Hg 0.326 0.492 0.087
Hg 0.771 0.587 0.192
Hg 0.564 0.082 0.318
Au 0.006 0.150 0.303
Au 0.391 0.516 0.252
Au 0.679 0.332 0.285
Au 0.379 0.279 0.217
Au 0.019 0.428 0.292
Au 0.044 0.322 0.146
Au 0.757 0.169 0.155
F 0.409 0.398 0.479
F 0.300 0.634 0.973
F 0.015 0.870 0.809
F 0.569 0.165 0.776
F 0.447 0.027 0.074
F 0.927 0.533 0.900
F 0.665 0.196 0.556
F 0.651 0.774 0.120
F 0.061 0.726 0.397
F 0.647 0.564 0.054
F 0.396 0.897 0.273
F 0.373 0.670 0.529
F 0.937 0.067 0.434
F 0.033 0.314 0.503
F 0.071 0.140 0.733
F 0.809 0.129 0.897
F 0.069 0.660 0.124
F 0.362 0.110 0.449
F 0.142 0.980 0.948
F 0.618 0.352 0.949
F 0.748 0.746 0.579
F 0.285 0.858 0.613
F 0.084 0.275 0.936
F 0.207 0.549 0.701
F 0.116 0.901 0.167
F 0.606 0.916 0.897
F 0.829 0.748 0.263
F 0.459 0.730 0.758
F 0.633 0.516 0.705
F 0.718 0.481 0.518
F 0.732 0.963 0.700
F 0.599 0.915 0.409
K has 5 to 7 F at 2.47–2.98 Å (uncounted ones from 2.97); Rb has 6 to 8 F at 2.62–3.10 Å; Tl has 4 or 6 F at 2.14–2.99 Å (uncounted ones from 2.90); Hg has 2 or 3 F at 2.10–2.57 Å; Au has 0 or 1 F at 2.14 Å; Tl–Au contacts of 2.65 Å.
By those neighbours, the K polyhedra share corners, edges and faces with one another and form chains; the Rb polyhedra share corners and edges with one another and form sheets; the Tl polyhedra share corners, edges and faces with one another and form isolated groups; the Hg polyhedra share corners and edges with one another and form isolated groups; no two Au share an anion. All the bonds between cations and anions together form isolated groups and a three-dimensional network.

A calculation below may use another cell or other axes, or relax the structure again.

## Charges and bonding of K6Rb6Tl6Hg7Au7F32 in polymorph S57

It is one ordered structure, in space group P1.

Bader's analysis divides space at the surfaces across which the electron density has no gradient, so that each nucleus has a basin. The basins were found in the density of all electrons, rebuilt from the projector-augmented waves, with the weights of Yu and Trinkle in critic2. The smooth valence density was then added up in them, since a grid can't resolve the cusps at the nuclei.

The cell has 64 atoms, and these vectors in Å, which fix the axes x, y and z and all fractional coordinates: a₁ = (6.8573, -0.0027, 0.0144); a₂ = (1.1031, 11.1392, 0.0050); a₃ = (3.3058, 4.1776, 15.9649). The density is that of r²SCAN+rVV10 in VASP at 600 eV, on a 5×3×2 mesh of k-points, and is tabulated on a grid of 100×160×250 points.

```
       N       E                     dE             d eps       ncg     rms          rms(c)
DAV:   1    -0.136300442071E+04   -0.13630E+04   -0.16253E+01 22096   0.246E+01    0.293E+01
DAV:   2    -0.136246136392E+04    0.54306E+00   -0.31145E+00 22960   0.138E+01    0.113E+01
DAV:   3    -0.136244301731E+04    0.18347E-01   -0.89403E-01 24712   0.521E+00    0.739E+00
DAV:   4    -0.136244746704E+04   -0.44497E-02   -0.16117E-01 23960   0.344E+00    0.229E+00
DAV:   5    -0.136243616137E+04    0.11306E-01   -0.26489E-02 24128   0.145E+00    0.152E+00
DAV:   6    -0.136243459284E+04    0.15685E-02   -0.12918E-02 25000   0.554E-01    0.107E+00
DAV:   7    -0.136243245057E+04    0.21423E-02   -0.26696E-03 25312   0.497E-01    0.565E-01
DAV:   8    -0.136243206795E+04    0.38262E-03   -0.42647E-03 24568   0.365E-01    0.186E-01
DAV:   9    -0.136243203944E+04    0.28512E-04   -0.11392E-03 24128   0.165E-01    0.179E-01
DAV:  10    -0.136243196984E+04    0.69605E-04   -0.16901E-04 16816   0.889E-02    0.174E-01
DAV:  11    -0.136243197056E+04   -0.72108E-06   -0.19802E-04 19504   0.549E-02    0.958E-02
DAV:  12    -0.136243196207E+04    0.84866E-05   -0.27154E-05  9424   0.559E-02
   1 F= -.13624320E+04 E0= -.13624233E+04  d E =-.172662E-01
```

This is critic2's table, with the atoms in order of atomic number. Volumes are in bohr³, each of 0.14818 Å³. The last column has the valence electrons in each basin, and the columns cp, ncp and mult, which label the sites, aren't used. Nor are Pop and Lap, the sums of the whole density and its Laplacian, which the cusps spoil.

```
* Integrated atomic properties
# Integrable properties 1 to 4
# Id   cp   ncp   Name  Z   mult     Volume            Pop             Lap          electrons
  1    1    1      F    9   --   1.09556432E+02  9.70550294E+00 -3.02922110E-01  7.73901114E+00
  2    2    2      F    9   --   1.21621013E+02  9.74406029E+00  1.73438174E-01  7.74846442E+00
  3    3    3      F    9   --   1.08285464E+02  9.71638218E+00  6.32438404E-01  7.74429594E+00
  4    4    4      F    9   --   1.23024731E+02  9.75801492E+00  4.13212509E-02  7.76018154E+00
  5    5    5      F    9   --   1.01834359E+02  9.68116908E+00 -1.00936439E-01  7.74055859E+00
  6    6    6      F    9   --   1.16441672E+02  9.79496028E+00  3.59956111E+00  7.76391545E+00
  7    7    7      F    9   --   1.15810096E+02  9.70477758E+00 -2.32660430E+00  7.75114524E+00
  8    8    8      F    9   --   9.57939239E+01  9.94884975E+00 -7.05079731E-01  7.72992805E+00
  9    9    9      F    9   --   1.25532394E+02  9.87903756E+00 -7.23312964E-01  7.78184936E+00
  10   10   10     F    9   --   9.90216399E+01  9.70913506E+00 -1.21286253E+01  7.74551914E+00
  11   11   11     F    9   --   1.03783170E+02  9.67974042E+00  4.16160437E-01  7.75255641E+00
  12   12   12     F    9   --   1.05750274E+02  9.70625074E+00  1.67616815E+00  7.73839081E+00
  13   13   13     F    9   --   1.05931772E+02  9.67317532E+00  1.21361993E+00  7.73500347E+00
  14   14   14     F    9   --   1.04467634E+02  9.72706386E+00 -1.09755465E+01  7.74092183E+00
  15   15   15     F    9   --   1.36130253E+02  9.71875451E+00 -3.94442096E-01  7.75278137E+00
  16   16   16     F    9   --   8.94603886E+01  9.76974683E+00 -1.19407453E-01  7.72950201E+00
  17   17   17     F    9   --   9.33110626E+01  9.75805965E+00  9.35426019E-01  7.75008125E+00
  18   18   18     F    9   --   9.85851261E+01  9.77096547E+00 -2.48219177E-01  7.75120475E+00
  19   19   19     F    9   --   1.12733713E+02  9.82758709E+00  6.76782794E-01  7.75141205E+00
  20   20   20     F    9   --   1.14661029E+02  9.73555257E+00 -3.70528882E-01  7.76928022E+00
  21   21   21     F    9   --   1.22718090E+02  9.75001911E+00  7.24170192E-01  7.76078323E+00
  22   22   22     F    9   --   1.22187484E+02  9.72602501E+00  8.39786787E-01  7.77460609E+00
  23   23   23     F    9   --   1.07034115E+02  9.81802071E+00  3.34342114E-02  7.78634324E+00
  24   24   24     F    9   --   1.09292102E+02  9.83222488E+00 -6.44966041E-01  7.78327563E+00
  25   25   25     F    9   --   9.09592836E+01  9.71697004E+00 -4.11889135E+00  7.72048143E+00
  26   26   26     F    9   --   1.18884318E+02  9.70120772E+00 -6.82497459E+00  7.75817962E+00
  27   27   27     F    9   --   9.68508920E+01  9.73867133E+00  1.30710231E+00  7.73922020E+00
  28   28   28     F    9   --   1.18455138E+02  9.73206256E+00  2.83169302E+00  7.74726848E+00
  29   29   29     F    9   --   1.14022304E+02  9.72007662E+00  6.23434189E-02  7.76766772E+00
  30   30   30     F    9   --   1.02940339E+02  9.77761000E+00 -8.23579107E-01  7.76315820E+00
  31   31   31     F    9   --   1.11269631E+02  9.86790926E+00 -7.43425106E-01  7.76507431E+00
  32   32   32     F    9   --   1.04841491E+02  9.67861857E+00 -2.81746940E+00  7.71633780E+00
  33   33   33     K    19  --   1.30034838E+02  1.74589479E+01  2.74096975E-01  8.11580481E+00
  34   34   34     K    19  --   1.28424449E+02  1.97555007E+01  6.47688414E+00  8.11490197E+00
  35   35   35     K    19  --   1.33674378E+02  1.75247284E+01 -3.41100809E+00  8.11286373E+00
  36   36   36     K    19  --   1.33719296E+02  1.78751974E+01 -1.32279827E+00  8.11133241E+00
  37   37   37     K    19  --   1.24463025E+02  1.80166285E+01 -3.28542790E-01  8.11224443E+00
  38   38   38     K    19  --   1.39207276E+02  1.75084318E+01 -3.23498483E-01  8.10423564E+00
  39   39   39     Rb   37  --   1.78652272E+02  3.46923576E+01  2.77698873E-01  8.10390299E+00
  40   40   40     Rb   37  --   1.88905307E+02  3.49186491E+01  6.61237511E-02  8.09501090E+00
  41   41   41     Rb   37  --   1.82161638E+02  3.46648327E+01 -8.06919549E-01  8.09458657E+00
  42   42   42     Rb   37  --   1.70293790E+02  3.59967380E+01 -4.80573440E-01  8.09935043E+00
  43   43   43     Rb   37  --   1.80746474E+02  6.98612097E+01  1.36661218E+01  8.09511343E+00
  44   44   44     Rb   37  --   1.74468437E+02  3.45995349E+01 -3.73233254E+00  8.10005222E+00
  45   45   45     Au   79  --   1.55863274E+02  7.40269246E+01 -5.70065889E-01  1.88091563E+01
  46   46   46     Au   79  --   1.61692311E+02  7.73377069E+01  5.86658666E-01  1.90630922E+01
  47   47   47     Au   79  --   1.33642979E+02  7.94895373E+01 -3.61709133E+00  1.90603311E+01
  48   48   48     Au   79  --   1.33900489E+02  8.08803309E+01  5.95227652E+00  1.90401864E+01
  49   49   49     Au   79  --   1.49635481E+02  7.67451252E+01  4.24266823E+00  1.90407178E+01
  50   50   50     Au   79  --   1.50782475E+02  7.20168479E+01  1.37350073E+00  1.90780800E+01
  51   51   51     Au   79  --   1.46085856E+02  7.63506596E+01 -6.98411958E+00  1.90548393E+01
  52   52   52     Hg   80  --   1.35968654E+02  9.23680625E+01  8.41929310E+00  1.91251273E+01
  53   53   53     Hg   80  --   1.53650856E+02  7.48793967E+01  3.03658217E+00  1.92459633E+01
  54   54   54     Hg   80  --   1.29778728E+02  7.41991601E+01 -9.03663736E-01  1.92122307E+01
  55   55   55     Hg   80  --   1.38550542E+02  7.40075964E+01 -1.75279409E+00  1.92351671E+01
  56   56   56     Hg   80  --   1.48433663E+02  7.37510255E+01 -5.10477462E+00  1.92993738E+01
  57   57   57     Hg   80  --   1.39085168E+02  1.30120249E+02  1.35046707E+01  1.92856589E+01
  58   58   58     Hg   80  --   1.37188076E+02  7.45614605E+01 -1.03964463E+00  1.93020008E+01
  59   59   59     Tl   81  --   1.04158924E+02  7.37225120E+01 -3.90665355E+00  1.31364630E+01
  60   60   60     Tl   81  --   1.02909024E+02  7.47025890E+01  4.37643732E-01  1.31282715E+01
  61   61   61     Tl   81  --   1.54895500E+02  7.85511890E+01  5.40215726E-01  1.38531129E+01
  62   62   62     Tl   81  --   1.35189783E+02  7.75519615E+01  1.31330680E+00  1.38249386E+01
  63   63   63     Tl   81  --   1.33652461E+02  8.10433836E+01  7.07930675E+00  1.37465737E+01
  64   64   64     Tl   81  --   2.14707842E+02  8.03155887E+01 -3.75708376E+00  1.41409181E+01
------------------------------------------------------------------------------------------------
  Sum                            8.22571460E+03  2.26156227E+03  7.24282856E-11  6.95000001E+02
```

critic2 took 15.0 s, reading the grids included, with 16 threads (AMD EPYC).

The basins hold 695.000 of the cell's 695 valence electrons, and fill 1218.92 of its 1218.93 Å³. An atom's charge is the valence count that the calculation gives it, less the electrons N in its basin. Its radius is that of a sphere of the basin's volume.

| Site | Atoms | Fractional position | Valence | N | Charge (e) | Volume (Å³) | Radius (Å) |
| --- | --- | --- | --- | --- | --- | --- | --- |
| K1 | 1 | 0.424 0.154 0.931 | 9 | 8.116 | +0.884 | 19.27 | 1.66 |
| K2 | 1 | 0.618 0.980 0.544 | 9 | 8.115 | +0.885 | 19.03 | 1.66 |
| K3 | 1 | 0.685 0.693 0.418 | 9 | 8.113 | +0.887 | 19.81 | 1.68 |
| K4 | 1 | 0.209 0.879 0.451 | 9 | 8.111 | +0.889 | 19.82 | 1.68 |
| K5 | 1 | 0.364 0.818 0.037 | 9 | 8.112 | +0.888 | 18.44 | 1.64 |
| K6 | 1 | 0.357 0.947 0.789 | 9 | 8.104 | +0.896 | 20.63 | 1.70 |
| Rb1 | 1 | 0.344 0.502 0.860 | 9 | 8.104 | +0.896 | 26.47 | 1.85 |
| Rb2 | 1 | 0.448 0.342 0.650 | 9 | 8.095 | +0.905 | 27.99 | 1.88 |
| Rb3 | 1 | 0.876 0.709 0.740 | 9 | 8.095 | +0.905 | 26.99 | 1.86 |
| Rb4 | 1 | 0.918 0.746 0.972 | 9 | 8.099 | +0.901 | 25.23 | 1.82 |
| Rb5 | 1 | 0.050 0.538 0.552 | 9 | 8.095 | +0.905 | 26.78 | 1.86 |
| Rb6 | 1 | 0.051 0.078 0.586 | 9 | 8.100 | +0.900 | 25.85 | 1.83 |
| Tl1 | 1 | 0.455 0.677 0.644 | 15 | 13.136 | +1.864 | 15.43 | 1.54 |
| Tl2 | 1 | 0.816 0.031 0.799 | 15 | 13.128 | +1.872 | 15.25 | 1.54 |
| Tl3 | 1 | 0.184 0.726 0.263 | 15 | 13.853 | +1.147 | 22.95 | 1.76 |
| Tl4 | 1 | 0.839 0.392 0.018 | 15 | 13.825 | +1.175 | 20.03 | 1.68 |
| Tl5 | 1 | 0.746 0.343 0.444 | 15 | 13.747 | +1.253 | 19.81 | 1.68 |
| Tl6 | 1 | 0.900 0.349 0.810 | 15 | 14.141 | +0.859 | 31.82 | 1.97 |
| Hg1 | 1 | 0.719 0.926 0.173 | 20 | 19.125 | +0.875 | 20.15 | 1.69 |
| Hg2 | 1 | 0.928 0.077 0.025 | 20 | 19.246 | +0.754 | 22.77 | 1.76 |
| Hg3 | 1 | 0.284 0.314 0.393 | 20 | 19.212 | +0.788 | 19.23 | 1.66 |
| Hg4 | 1 | 0.246 0.075 0.178 | 20 | 19.235 | +0.765 | 20.53 | 1.70 |
| Hg5 | 1 | 0.326 0.492 0.087 | 20 | 19.299 | +0.701 | 22.00 | 1.74 |
| Hg6 | 1 | 0.771 0.587 0.192 | 20 | 19.286 | +0.714 | 20.61 | 1.70 |
| Hg7 | 1 | 0.564 0.082 0.318 | 20 | 19.302 | +0.698 | 20.33 | 1.69 |
| Au1 | 1 | 0.006 0.150 0.303 | 19 | 18.809 | +0.191 | 23.10 | 1.77 |
| Au2 | 1 | 0.391 0.516 0.252 | 19 | 19.063 | -0.063 | 23.96 | 1.79 |
| Au3 | 1 | 0.679 0.332 0.285 | 19 | 19.060 | -0.060 | 19.80 | 1.68 |
| Au4 | 1 | 0.379 0.279 0.217 | 19 | 19.040 | -0.040 | 19.84 | 1.68 |
| Au5 | 1 | 0.019 0.428 0.292 | 19 | 19.041 | -0.041 | 22.17 | 1.74 |
| Au6 | 1 | 0.044 0.322 0.146 | 19 | 19.078 | -0.078 | 22.34 | 1.75 |
| Au7 | 1 | 0.757 0.169 0.155 | 19 | 19.055 | -0.055 | 21.65 | 1.73 |
| F1 | 1 | 0.409 0.398 0.479 | 7 | 7.739 | -0.739 | 16.23 | 1.57 |
| F2 | 1 | 0.300 0.634 0.973 | 7 | 7.748 | -0.748 | 18.02 | 1.63 |
| F3 | 1 | 0.015 0.870 0.809 | 7 | 7.744 | -0.744 | 16.05 | 1.56 |
| F4 | 1 | 0.569 0.165 0.776 | 7 | 7.760 | -0.760 | 18.23 | 1.63 |
| F5 | 1 | 0.447 0.027 0.074 | 7 | 7.741 | -0.741 | 15.09 | 1.53 |
| F6 | 1 | 0.927 0.533 0.900 | 7 | 7.764 | -0.764 | 17.25 | 1.60 |
| F7 | 1 | 0.665 0.196 0.556 | 7 | 7.751 | -0.751 | 17.16 | 1.60 |
| F8 | 1 | 0.651 0.774 0.120 | 7 | 7.730 | -0.730 | 14.20 | 1.50 |
| F9 | 1 | 0.061 0.726 0.397 | 7 | 7.782 | -0.782 | 18.60 | 1.64 |
| F10 | 1 | 0.647 0.564 0.054 | 7 | 7.745 | -0.745 | 14.67 | 1.52 |
| F11 | 1 | 0.396 0.897 0.273 | 7 | 7.753 | -0.753 | 15.38 | 1.54 |
| F12 | 1 | 0.373 0.670 0.529 | 7 | 7.738 | -0.738 | 15.67 | 1.55 |
| F13 | 1 | 0.937 0.067 0.434 | 7 | 7.735 | -0.735 | 15.70 | 1.55 |
| F14 | 1 | 0.033 0.314 0.503 | 7 | 7.741 | -0.741 | 15.48 | 1.55 |
| F15 | 1 | 0.071 0.140 0.733 | 7 | 7.753 | -0.753 | 20.17 | 1.69 |
| F16 | 1 | 0.809 0.129 0.897 | 7 | 7.729 | -0.729 | 13.26 | 1.47 |
| F17 | 1 | 0.069 0.660 0.124 | 7 | 7.750 | -0.750 | 13.83 | 1.49 |
| F18 | 1 | 0.362 0.110 0.449 | 7 | 7.751 | -0.751 | 14.61 | 1.52 |
| F19 | 1 | 0.142 0.980 0.948 | 7 | 7.751 | -0.751 | 16.71 | 1.59 |
| F20 | 1 | 0.618 0.352 0.949 | 7 | 7.769 | -0.769 | 16.99 | 1.59 |
| F21 | 1 | 0.748 0.746 0.579 | 7 | 7.761 | -0.761 | 18.18 | 1.63 |
| F22 | 1 | 0.285 0.858 0.613 | 7 | 7.775 | -0.775 | 18.11 | 1.63 |
| F23 | 1 | 0.084 0.275 0.936 | 7 | 7.786 | -0.786 | 15.86 | 1.56 |
| F24 | 1 | 0.207 0.549 0.701 | 7 | 7.783 | -0.783 | 16.20 | 1.57 |
| F25 | 1 | 0.116 0.901 0.167 | 7 | 7.721 | -0.721 | 13.48 | 1.48 |
| F26 | 1 | 0.606 0.916 0.897 | 7 | 7.758 | -0.758 | 17.62 | 1.61 |
| F27 | 1 | 0.829 0.748 0.263 | 7 | 7.739 | -0.739 | 14.35 | 1.51 |
| F28 | 1 | 0.459 0.730 0.758 | 7 | 7.747 | -0.747 | 17.55 | 1.61 |
| F29 | 1 | 0.633 0.516 0.705 | 7 | 7.768 | -0.768 | 16.90 | 1.59 |
| F30 | 1 | 0.718 0.481 0.518 | 7 | 7.763 | -0.763 | 15.25 | 1.54 |
| F31 | 1 | 0.732 0.963 0.700 | 7 | 7.765 | -0.765 | 16.49 | 1.58 |
| F32 | 1 | 0.599 0.915 0.409 | 7 | 7.716 | -0.716 | 15.54 | 1.55 |

For an error bar the charges were found again in r²SCAN with lighter settings: 500 eV, a 4×2×2 mesh, a grid of 90×144×200 points and no rVV10.

```
* Integrated atomic properties
# Integrable properties 1 to 4
# Id   cp   ncp   Name  Z   mult     Volume            Pop             Lap          electrons
  1    1    1      F    9   --   1.09381704E+02  9.73658428E+00 -6.90525480E-01  7.74066443E+00
  2    2    2      F    9   --   1.21608400E+02  9.68545397E+00  2.79522908E-01  7.74890058E+00
  3    3    3      F    9   --   1.08177728E+02  9.68848805E+00  6.57166387E-01  7.74442700E+00
  4    4    4      F    9   --   1.22745417E+02  9.91073147E+00 -1.29083221E-01  7.76059372E+00
  5    5    5      F    9   --   1.01505572E+02  9.81397491E+00 -1.46536119E+00  7.74032404E+00
  6    6    6      F    9   --   1.16317348E+02  9.73189544E+00  9.81942924E+00  7.76469624E+00
  7    7    7      F    9   --   1.15923792E+02  9.85060800E+00 -1.48891172E+00  7.75144301E+00
  8    8    8      F    9   --   9.59174502E+01  9.66306965E+00 -3.02849892E-01  7.73228700E+00
  9    9    9      F    9   --   1.24886120E+02  9.66052998E+00  2.33935751E-01  7.78100291E+00
  10   10   10     F    9   --   9.92572401E+01  9.88055255E+00 -3.38628138E-01  7.74792349E+00
  11   11   11     F    9   --   1.03810235E+02  9.66350185E+00  7.81800194E-02  7.75441811E+00
  12   12   12     F    9   --   1.05512801E+02  9.66028431E+00  1.62073927E+00  7.73667646E+00
  13   13   13     F    9   --   1.05876179E+02  9.68333170E+00 -1.33363613E+00  7.73485833E+00
  14   14   14     F    9   --   1.04446162E+02  9.69402297E+00 -1.28558041E+00  7.74257469E+00
  15   15   15     F    9   --   1.36399697E+02  9.68932936E+00 -1.31129457E+00  7.75298307E+00
  16   16   16     F    9   --   8.92179996E+01  9.66163591E+00  8.05571221E-01  7.72921048E+00
  17   17   17     F    9   --   9.30842972E+01  1.00250104E+01 -2.84678504E-02  7.75009407E+00
  18   18   18     F    9   --   9.87224814E+01  9.70802758E+00  8.63863061E-01  7.75321306E+00
  19   19   19     F    9   --   1.12861409E+02  9.67974959E+00 -1.05484760E+00  7.75336717E+00
  20   20   20     F    9   --   1.14758790E+02  9.72605404E+00 -2.73604788E+00  7.77128167E+00
  21   21   21     F    9   --   1.22363686E+02  9.70915273E+00  4.96782071E+00  7.76072842E+00
  22   22   22     F    9   --   1.22070393E+02  9.65357992E+00  1.35116057E+00  7.77554067E+00
  23   23   23     F    9   --   1.07149897E+02  9.69496886E+00 -1.67724988E+00  7.78794752E+00
  24   24   24     F    9   --   1.09221502E+02  9.81695516E+00  2.00575057E+00  7.78329071E+00
  25   25   25     F    9   --   9.13532908E+01  9.60347925E+00  2.66081768E-03  7.72349928E+00
  26   26   26     F    9   --   1.18479581E+02  9.68389794E+00  6.19175497E-01  7.75752558E+00
  27   27   27     F    9   --   9.65652810E+01  9.63118047E+00 -1.38526007E+00  7.74050063E+00
  28   28   28     F    9   --   1.18096578E+02  9.70114740E+00  4.80153703E+00  7.74536471E+00
  29   29   29     F    9   --   1.14016125E+02  1.00072504E+01 -4.41130637E-01  7.76827382E+00
  30   30   30     F    9   --   1.03261509E+02  9.66666622E+00  3.15083305E+00  7.76458713E+00
  31   31   31     F    9   --   1.10925527E+02  9.84853243E+00  2.27331691E+00  7.76380229E+00
  32   32   32     F    9   --   1.04813565E+02  9.77388667E+00 -6.89842021E-01  7.71801505E+00
  33   33   33     K    19  --   1.30436611E+02  1.93738478E+01 -2.99585703E-01  8.11663606E+00
  34   34   34     K    19  --   1.28510049E+02  1.78965628E+01  1.27065481E-01  8.11543098E+00
  35   35   35     K    19  --   1.33815187E+02  1.72341081E+01  1.94280993E-01  8.11302377E+00
  36   36   36     K    19  --   1.34227147E+02  1.78656578E+01 -1.15853649E+00  8.11203970E+00
  37   37   37     K    19  --   1.24669741E+02  1.82854963E+01  5.84200192E-01  8.11316221E+00
  38   38   38     K    19  --   1.39552678E+02  1.86327855E+01 -2.38626039E+00  8.10433234E+00
  39   39   39     Rb   37  --   1.78356340E+02  3.84612617E+01 -3.28969428E+00  8.10348007E+00
  40   40   40     Rb   37  --   1.88868703E+02  3.56067989E+01  8.14451122E-01  8.09454976E+00
  41   41   41     Rb   37  --   1.82637304E+02  4.87501505E+01 -9.13594992E+00  8.09448894E+00
  42   42   42     Rb   37  --   1.70492291E+02  3.44461689E+01 -8.62858803E-01  8.10014774E+00
  43   43   43     Rb   37  --   1.81183687E+02  3.44210697E+01  1.23075678E+00  8.09522873E+00
  44   44   44     Rb   37  --   1.74178434E+02  3.46595828E+01  2.40872739E+00  8.10000823E+00
  45   45   45     Au   79  --   1.55668490E+02  7.14702578E+01  6.63500021E-02  1.88091031E+01
  46   46   46     Au   79  --   1.62166363E+02  7.25780051E+01 -6.22822229E-01  1.90653574E+01
  47   47   47     Au   79  --   1.34110947E+02  9.55589320E+01  7.74982577E+00  1.90655461E+01
  48   48   48     Au   79  --   1.34636937E+02  7.38016308E+01  4.19886726E+00  1.90439989E+01
  49   49   49     Au   79  --   1.50045059E+02  7.35400588E+01  2.34343945E-01  1.90432798E+01
  50   50   50     Au   79  --   1.50856539E+02  7.49565574E+01 -3.63471870E+00  1.90773913E+01
  51   51   51     Au   79  --   1.46136799E+02  8.19147596E+01  6.31474041E+00  1.90552767E+01
  52   52   52     Hg   80  --   1.36598036E+02  7.21728759E+01 -4.23009637E+00  1.91256468E+01
  53   53   53     Hg   80  --   1.52759692E+02  7.69579656E+01  1.47092030E+00  1.92385298E+01
  54   54   54     Hg   80  --   1.29144554E+02  7.22953453E+01 -6.50076050E-01  1.92047937E+01
  55   55   55     Hg   80  --   1.39074966E+02  7.50048721E+01 -2.03517818E+00  1.92340562E+01
  56   56   56     Hg   80  --   1.48144243E+02  7.23494202E+01 -9.00865011E-01  1.92990530E+01
  57   57   57     Hg   80  --   1.39666828E+02  7.20954519E+01  1.23201697E+00  1.92835996E+01
  58   58   58     Hg   80  --   1.36929173E+02  7.27023198E+01 -1.54480657E+00  1.93007935E+01
  59   59   59     Tl   81  --   1.04126324E+02  7.45830078E+01 -4.08418848E+00  1.31338362E+01
  60   60   60     Tl   81  --   1.03095767E+02  7.25471078E+01 -1.67326402E+00  1.31256943E+01
  61   61   61     Tl   81  --   1.55029789E+02  7.26484444E+01  7.73393375E-01  1.38540189E+01
  62   62   62     Tl   81  --   1.34646426E+02  7.25857844E+01  1.56687889E+00  1.38208484E+01
  63   63   63     Tl   81  --   1.32733757E+02  7.63230343E+01 -8.30404316E+00  1.37358789E+01
  64   64   64     Tl   81  --   2.14487983E+02  9.55557010E+01 -1.32582084E+00  1.41407560E+01
------------------------------------------------------------------------------------------------
  Sum                            8.22571460E+03  2.16887856E+03 -5.18252108E-13  6.95000003E+02
```

critic2 took 7.8 s, reading the grids included, with 16 threads (Intel(R) Xeon(R) Processor).

The error bar is the size of the change in each element's mean. It covers the settings, but neither the functional nor the choice of how to divide space.

| Element | First run (e) | Lighter settings (e) | ± |
| --- | --- | --- | --- |
| Rb | +0.902 | +0.902 | 0.000 |
| K | +0.888 | +0.888 | 0.001 |
| Tl | +1.362 | +1.365 | 0.003 |
| Hg | +0.756 | +0.759 | 0.003 |
| Au | -0.021 | -0.023 | 0.002 |
| F | -0.752 | -0.752 | 0.001 |

Hirshfeld's rule divides space otherwise. It shares the density at each point among the atoms in proportion to their free, neutral densities, and usually gives smaller charges. Here it was applied to the smooth valence density of the first run.

```
* Integrated atomic properties
# Integrable properties 1 to 4
# Id   cp   ncp   Name  Z   mult     Volume            Pop             Lap          electrons
  1    1    1      F    9   --   6.99137711E+01  9.25636972E+00 -1.84363929E+00  7.28805048E+00
  2    2    2      F    9   --   7.42603759E+01  9.31691905E+00 -1.75684867E+00  7.32086903E+00
  3    3    3      F    9   --   6.93616321E+01  9.25969448E+00 -1.91069904E+00  7.28418308E+00
  4    4    4      F    9   --   7.30112534E+01  9.29905991E+00 -1.88013642E+00  7.29823009E+00
  5    5    5      F    9   --   6.97386105E+01  9.26782975E+00 -1.69085026E+00  7.32676207E+00
  6    6    6      F    9   --   7.23863494E+01  9.33763765E+00 -1.87905234E+00  7.30381205E+00
  7    7    7      F    9   --   7.19203552E+01  9.26278336E+00 -1.83093604E+00  7.30601653E+00
  8    8    8      F    9   --   6.63190476E+01  9.51360436E+00 -1.81407144E+00  7.29413611E+00
  9    9    9      F    9   --   7.49947144E+01  9.43546720E+00 -1.80203703E+00  7.33595431E+00
  10   10   10     F    9   --   6.66614365E+01  9.26396317E+00 -1.84070231E+00  7.29874078E+00
  11   11   11     F    9   --   6.87015844E+01  9.24093972E+00 -1.77739926E+00  7.31301191E+00
  12   12   12     F    9   --   6.86084860E+01  9.24877568E+00 -1.90546566E+00  7.27752257E+00
  13   13   13     F    9   --   7.11768255E+01  9.25316279E+00 -1.72437924E+00  7.31436737E+00
  14   14   14     F    9   --   6.68904049E+01  9.27637260E+00 -1.88933519E+00  7.28819080E+00
  15   15   15     F    9   --   7.69801210E+01  9.25697416E+00 -1.86287326E+00  7.28794183E+00
  16   16   16     F    9   --   6.13150850E+01  9.29563154E+00 -1.99372690E+00  7.25206040E+00
  17   17   17     F    9   --   6.61328164E+01  9.33183762E+00 -1.76879035E+00  7.32338739E+00
  18   18   18     F    9   --   6.72228794E+01  9.32944273E+00 -1.83094894E+00  7.30936953E+00
  19   19   19     F    9   --   7.26553178E+01  9.38279114E+00 -1.81372148E+00  7.30633598E+00
  20   20   20     F    9   --   7.35379875E+01  9.28684366E+00 -1.80523644E+00  7.31778431E+00
  21   21   21     F    9   --   7.34291244E+01  9.27261782E+00 -1.94655843E+00  7.28077663E+00
  22   22   22     F    9   --   7.30112776E+01  9.25011289E+00 -1.94000174E+00  7.29635470E+00
  23   23   23     F    9   --   6.85448739E+01  9.35932060E+00 -1.87436284E+00  7.32610068E+00
  24   24   24     F    9   --   7.06230038E+01  9.36065439E+00 -1.93381676E+00  7.30927651E+00
  25   25   25     F    9   --   6.36671600E+01  9.27750156E+00 -1.84086499E+00  7.27861909E+00
  26   26   26     F    9   --   7.23348185E+01  9.23490883E+00 -1.91381954E+00  7.28906485E+00
  27   27   27     F    9   --   6.57021512E+01  9.30159216E+00 -1.81218354E+00  7.30075782E+00
  28   28   28     F    9   --   7.24023127E+01  9.27369908E+00 -1.88892409E+00  7.28572719E+00
  29   29   29     F    9   --   7.22521308E+01  9.25471621E+00 -1.89669751E+00  7.29969063E+00
  30   30   30     F    9   --   6.85228287E+01  9.33560726E+00 -1.83957357E+00  7.31822609E+00
  31   31   31     F    9   --   7.06735117E+01  9.39979268E+00 -1.93405506E+00  7.29433291E+00
  32   32   32     F    9   --   7.02250944E+01  9.25719757E+00 -1.75303289E+00  7.29438378E+00
  33   33   33     K    19  --   2.04203749E+02  1.81177695E+01  2.68576807E+00  8.76745896E+00
  34   34   34     K    19  --   1.96689024E+02  2.03711925E+01  2.57139866E+00  8.72433616E+00
  35   35   35     K    19  --   2.11841163E+02  1.81785833E+01  2.65794316E+00  8.75968461E+00
  36   36   36     K    19  --   2.03528269E+02  1.84986839E+01  2.55905091E+00  8.72905316E+00
  37   37   37     K    19  --   1.92676692E+02  1.86943004E+01  2.81827855E+00  8.78363970E+00
  38   38   38     K    19  --   2.12794338E+02  1.80830185E+01  2.43283768E+00  8.67217639E+00
  39   39   39     Rb   37  --   2.47760006E+02  3.52820997E+01  2.51542185E+00  8.68841795E+00
  40   40   40     Rb   37  --   2.60737453E+02  3.54722789E+01  2.40909410E+00  8.64411481E+00
  41   41   41     Rb   37  --   2.46621532E+02  3.52117691E+01  2.40395615E+00  8.63698615E+00
  42   42   42     Rb   37  --   2.36690455E+02  3.66178654E+01  2.74073403E+00  8.71763865E+00
  43   43   43     Rb   37  --   2.51883283E+02  7.04374888E+01  2.51010951E+00  8.66846548E+00
  44   44   44     Rb   37  --   2.40399525E+02  3.51695000E+01  2.57779182E+00  8.66848225E+00
  45   45   45     Au   79  --   1.53137073E+02  7.40817129E+01  3.16320096E-01  1.88661039E+01
  46   46   46     Au   79  --   1.47725493E+02  7.72021845E+01 -3.45619610E-01  1.89253191E+01
  47   47   47     Au   79  --   1.28937385E+02  7.93880022E+01 -2.46721011E-01  1.89577766E+01
  48   48   48     Au   79  --   1.30102815E+02  8.08067430E+01 -1.50765822E-01  1.89675634E+01
  49   49   49     Au   79  --   1.39459041E+02  7.66258833E+01 -3.12425185E-01  1.89207333E+01
  50   50   50     Au   79  --   1.39854241E+02  7.19016551E+01 -2.94834674E-01  1.89609267E+01
  51   51   51     Au   79  --   1.40911303E+02  7.62474107E+01 -2.39492521E-01  1.89514551E+01
  52   52   52     Hg   80  --   1.61736007E+02  9.28093030E+01  1.72161907E+00  1.95679062E+01
  53   53   53     Hg   80  --   1.69043489E+02  7.51806091E+01  1.20712002E+00  1.95493942E+01
  54   54   54     Hg   80  --   1.50060175E+02  7.46049148E+01  1.42559021E+00  1.96193010E+01
  55   55   55     Hg   80  --   1.57862020E+02  7.44163030E+01  1.46763775E+00  1.96449416E+01
  56   56   56     Hg   80  --   1.64698079E+02  7.40774927E+01  1.20552684E+00  1.96275554E+01
  57   57   57     Hg   80  --   1.57091914E+02  1.30483866E+02  1.45185383E+00  1.96505941E+01
  58   58   58     Hg   80  --   1.54501315E+02  7.48901972E+01  1.17060847E+00  1.96323934E+01
  59   59   59     Tl   81  --   1.78265966E+02  7.48890448E+01  4.38135125E+00  1.43327523E+01
  60   60   60     Tl   81  --   1.79497160E+02  7.58911340E+01  4.50710788E+00  1.43458599E+01
  61   61   61     Tl   81  --   2.08098046E+02  7.92969612E+01  3.00679204E+00  1.46136052E+01
  62   62   62     Tl   81  --   1.87791405E+02  7.83604718E+01  3.06258536E+00  1.46484868E+01
  63   63   63     Tl   81  --   1.84695004E+02  8.18859859E+01  3.23847354E+00  1.46079802E+01
  64   64   64     Tl   81  --   2.43243838E+02  8.06940187E+01  1.73962847E+00  1.45288611E+01
------------------------------------------------------------------------------------------------
  Sum                            8.22571460E+03  2.26156227E+03 -1.95421923E-09  6.95000001E+02
```

critic2 took 40.4 s, reading the grids included, with 16 threads (AMD EPYC).

| Element | Valence | Mean N | Hirshfeld charge (e) | Bader charge (e) |
| --- | --- | --- | --- | --- |
| Rb | 9 | 8.671 | +0.329 | +0.902 |
| K | 9 | 8.739 | +0.261 | +0.888 |
| Tl | 15 | 14.513 | +0.487 | +1.362 |
| Hg | 20 | 19.613 | +0.387 | +0.756 |
| Au | 19 | 18.936 | +0.064 | -0.021 |
| F | 7 | 7.301 | -0.301 | -0.752 |

The nominal charges are oxidation states that were assumed with the composition, and not calculated, so they need not be this structure's. Against them the mean Bader charges are Rb +0.90 for +1 (90%), K +0.89 for +1 (89%), Tl +1.36 for +1 (136%), Hg +0.76 for +1 (76%), Au -0.02 for +1 (the opposite sign) and F -0.75 for -1 (75%).

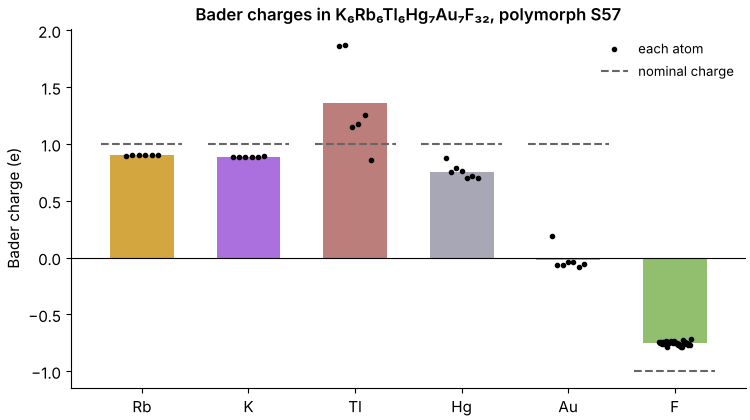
The Bader charge of each atom (dots) and each element's mean (bars), with the assumed nominal charges (dashed).

Neighbours are pairs with no third atom in the sphere that they span, and within 1.2 times either atom's nearest distance, with each distance scaled by the two covalent radii. A contact with under a fifth of the density of the densest one between the same elements is left out, as is one whose line dips twice. Along each pair's straight line the density of all electrons was interpolated, and its least value found. That lies close to the bond critical point of an unbent bond. It is low where closed shells touch, and higher where electrons are shared. Its place divides the distance into two radii.

| Pair | Distance (Å) | In the cell | Least density (e/Å³) | First radius (Å) | Second radius (Å) |
| --- | --- | --- | --- | --- | --- |
| Au1–F13 | 2.135 | 1 | 0.567 | 1.15 | 0.98 |
| Tl1–F12 | 2.137 | 1 | 0.583 | 1.15 | 0.98 |
| Tl2–F3 | 2.143 | 1 | 0.576 | 1.16 | 0.99 |
| Tl1–F28 | 2.155 | 1 | 0.562 | 1.16 | 0.99 |
| Tl5–F7 | 2.161 | 1 | 0.549 | 1.17 | 0.99 |
| Tl2–F15 | 2.172 | 1 | 0.540 | 1.17 | 1.00 |
| Tl2–F26 | 2.172 | 1 | 0.539 | 1.17 | 1.00 |
| Tl2–F4 | 2.174 | 1 | 0.536 | 1.17 | 1.00 |
| Tl5–F30 | 2.186 | 1 | 0.517 | 1.18 | 1.01 |
| Tl1–F21 | 2.191 | 1 | 0.516 | 1.18 | 1.01 |
| Tl2–F31 | 2.199 | 1 | 0.506 | 1.19 | 1.01 |
| Tl4–F6 | 2.199 | 1 | 0.504 | 1.19 | 1.01 |
| Tl1–F29 | 2.208 | 1 | 0.496 | 1.19 | 1.02 |
| Tl2–F16 | 2.210 | 1 | 0.484 | 1.19 | 1.02 |
| Tl4–F20 | 2.216 | 1 | 0.481 | 1.20 | 1.02 |
| Tl1–F22 | 2.219 | 1 | 0.481 | 1.20 | 1.02 |
| Tl1–F24 | 2.226 | 1 | 0.474 | 1.20 | 1.02 |
| Tl3–F9 | 2.235 | 1 | 0.460 | 1.21 | 1.03 |
| Tl3–F25 | 2.260 | 1 | 0.429 | 1.22 | 1.04 |
| Tl5–F14 | 2.321 | 1 | 0.372 | 1.25 | 1.07 |
| Tl5–F1 | 2.333 | 1 | 0.365 | 1.26 | 1.07 |
| Tl4–F10 | 2.368 | 1 | 0.339 | 1.28 | 1.09 |
| Tl3–F11 | 2.567 | 1 | 0.213 | 1.39 | 1.18 |
| Tl6–F16 | 2.567 | 1 | 0.214 | 1.39 | 1.18 |
| Hg7–F32 | 2.101 | 1 | 0.624 | 1.13 | 0.97 |
| Hg4–F5 | 2.161 | 1 | 0.538 | 1.17 | 0.99 |
| Hg2–F19 | 2.174 | 1 | 0.523 | 1.17 | 1.00 |
| Hg5–F2 | 2.177 | 1 | 0.522 | 1.18 | 1.00 |
| Hg1–F8 | 2.236 | 1 | 0.447 | 1.21 | 1.03 |
| Hg6–F17 | 2.243 | 1 | 0.444 | 1.21 | 1.03 |
| Hg3–F1 | 2.255 | 1 | 0.434 | 1.22 | 1.04 |
| Hg3–F14 | 2.261 | 1 | 0.427 | 1.22 | 1.04 |
| Hg3–F18 | 2.274 | 1 | 0.414 | 1.23 | 1.05 |
| Hg4–F25 | 2.284 | 1 | 0.400 | 1.23 | 1.05 |
| Hg6–F8 | 2.290 | 1 | 0.395 | 1.24 | 1.05 |
| Hg4–F11 | 2.471 | 1 | 0.267 | 1.33 | 1.14 |
| Hg1–F11 | 2.499 | 1 | 0.250 | 1.35 | 1.15 |
| Tl3–Au2 | 2.652 | 1 | 0.442 | 1.33 | 1.33 |
| Tl4–Au6 | 2.712 | 1 | 0.399 | 1.36 | 1.36 |
| Tl5–Au3 | 2.841 | 1 | 0.315 | 1.42 | 1.42 |
| Tl5–Au5 | 2.849 | 1 | 0.309 | 1.42 | 1.42 |
| Tl4–Au7 | 2.925 | 1 | 0.271 | 1.46 | 1.46 |
| Hg1–Hg2 | 2.807 | 1 | 0.325 | 1.40 | 1.40 |
| Hg4–Au1 | 2.665 | 1 | 0.432 | 1.33 | 1.33 |
| Hg2–Au7 | 2.666 | 1 | 0.440 | 1.33 | 1.33 |
| Hg1–Au7 | 2.690 | 1 | 0.413 | 1.34 | 1.34 |
| Hg5–Au6 | 2.699 | 1 | 0.399 | 1.35 | 1.35 |
| Hg6–Au2 | 2.722 | 1 | 0.388 | 1.39 | 1.33 |
| Hg3–Au5 | 2.725 | 1 | 0.376 | 1.36 | 1.36 |
| Hg7–Au7 | 2.768 | 1 | 0.345 | 1.38 | 1.38 |
| Hg7–Au4 | 2.776 | 1 | 0.355 | 1.39 | 1.39 |
| Hg6–Au5 | 2.797 | 1 | 0.327 | 1.40 | 1.40 |
| Hg5–Au4 | 2.813 | 1 | 0.332 | 1.41 | 1.41 |
| Hg4–Au4 | 2.815 | 1 | 0.321 | 1.41 | 1.41 |
| Hg3–Au2 | 2.837 | 1 | 0.301 | 1.42 | 1.42 |
| Hg7–Au3 | 2.867 | 1 | 0.288 | 1.43 | 1.43 |
| Hg6–Au3 | 2.932 | 1 | 0.264 | 1.47 | 1.47 |
| Hg4–Au6 | 2.937 | 1 | 0.252 | 1.47 | 1.47 |
| Hg3–Au3 | 2.938 | 1 | 0.255 | 1.47 | 1.47 |
| Hg5–Au2 | 2.974 | 1 | 0.222 | 1.49 | 1.49 |
| Hg3–Au4 | 3.026 | 1 | 0.215 | 1.51 | 1.51 |
| Hg7–Au1 | 3.139 | 1 | 0.164 | 1.57 | 1.57 |
| Au3–Au5 | 2.694 | 1 | 0.404 | 1.35 | 1.35 |
| Au6–Au7 | 2.694 | 1 | 0.403 | 1.35 | 1.35 |
| Au2–Au5 | 2.715 | 1 | 0.394 | 1.36 | 1.36 |
| Au3–Au4 | 2.732 | 1 | 0.379 | 1.37 | 1.37 |
| Au4–Au6 | 2.735 | 1 | 0.378 | 1.37 | 1.37 |
| Au2–Au3 | 2.737 | 1 | 0.371 | 1.37 | 1.37 |
| Au1–Au6 | 2.801 | 1 | 0.339 | 1.40 | 1.40 |
| Au2–Au4 | 2.876 | 1 | 0.289 | 1.44 | 1.44 |
| Au1–Au3 | 2.881 | 1 | 0.276 | 1.44 | 1.44 |
| Au4–Au7 | 2.886 | 1 | 0.281 | 1.44 | 1.44 |
| Au5–Au6 | 2.971 | 1 | 0.231 | 1.49 | 1.49 |
| Au1–Au4 | 2.981 | 1 | 0.235 | 1.49 | 1.49 |
| Au1–Au5 | 3.084 | 1 | 0.191 | 1.54 | 1.54 |
| Au3–Au6 | 3.087 | 1 | 0.190 | 1.54 | 1.54 |
| Au4–Au5 | 3.095 | 1 | 0.193 | 1.55 | 1.55 |
| Au3–Au7 | 3.155 | 1 | 0.182 | 1.58 | 1.58 |
| Au1–Au7 | 3.238 | 1 | 0.153 | 1.62 | 1.62 |
| K3–F32 | 2.471 | 1 | 0.173 | 1.28 | 1.19 |
| K1–F5 | 2.475 | 1 | 0.176 | 1.29 | 1.19 |
| K6–F3 | 2.507 | 1 | 0.163 | 1.30 | 1.20 |
| K4–F9 | 2.523 | 1 | 0.158 | 1.31 | 1.21 |
| K2–F7 | 2.527 | 1 | 0.156 | 1.31 | 1.21 |
| K3–F12 | 2.533 | 1 | 0.154 | 1.32 | 1.22 |
| K3–F27 | 2.534 | 1 | 0.153 | 1.32 | 1.22 |
| K3–F30 | 2.536 | 1 | 0.155 | 1.32 | 1.22 |
| K5–F8 | 2.572 | 1 | 0.138 | 1.34 | 1.23 |
| K1–F23 | 2.575 | 1 | 0.141 | 1.34 | 1.24 |
| K1–F4 | 2.579 | 1 | 0.141 | 1.34 | 1.24 |
| K3–F9 | 2.581 | 1 | 0.138 | 1.34 | 1.24 |
| K2–F32 | 2.593 | 1 | 0.132 | 1.35 | 1.24 |
| K1–F16 | 2.596 | 1 | 0.132 | 1.35 | 1.25 |
| K5–F19 | 2.600 | 1 | 0.133 | 1.35 | 1.25 |
| K6–F28 | 2.620 | 1 | 0.121 | 1.36 | 1.26 |
| K4–F12 | 2.627 | 1 | 0.123 | 1.37 | 1.26 |
| K5–F26 | 2.630 | 1 | 0.117 | 1.37 | 1.26 |
| K2–F21 | 2.637 | 1 | 0.123 | 1.37 | 1.27 |
| K2–F13 | 2.642 | 1 | 0.116 | 1.37 | 1.27 |
| K4–F32 | 2.663 | 1 | 0.115 | 1.38 | 1.28 |
| K6–F26 | 2.663 | 1 | 0.116 | 1.38 | 1.28 |
| K4–F13 | 2.668 | 1 | 0.114 | 1.39 | 1.28 |
| K2–F18 | 2.675 | 1 | 0.108 | 1.39 | 1.28 |
| K2–F22 | 2.679 | 1 | 0.113 | 1.39 | 1.29 |
| K5–F2 | 2.680 | 1 | 0.111 | 1.39 | 1.29 |
| K6–F31 | 2.707 | 1 | 0.104 | 1.41 | 1.30 |
| K5–F5 | 2.714 | 1 | 0.099 | 1.41 | 1.30 |
| K5–F17 | 2.747 | 1 | 0.091 | 1.43 | 1.32 |
| K1–F19 | 2.800 | 1 | 0.085 | 1.46 | 1.34 |
| K5–F25 | 2.808 | 1 | 0.080 | 1.46 | 1.35 |
| K1–F20 | 2.818 | 1 | 0.077 | 1.47 | 1.35 |
| K4–F22 | 2.818 | 1 | 0.081 | 1.44 | 1.38 |
| K2–F31 | 2.832 | 1 | 0.074 | 1.47 | 1.36 |
| K4–F18 | 2.874 | 1 | 0.070 | 1.49 | 1.38 |
| K6–F15 | 2.874 | 1 | 0.070 | 1.49 | 1.38 |
| K6–F19 | 2.877 | 1 | 0.066 | 1.50 | 1.38 |
| K6–F4 | 2.899 | 1 | 0.068 | 1.48 | 1.42 |
| K1–F26 | 2.972 | 1 | 0.057 | 1.52 | 1.46 |
| K4–F11 | 2.980 | 1 | 0.054 | 1.52 | 1.46 |
| K3–F21 | 3.041 | 1 | 0.048 | 1.55 | 1.49 |
| Rb5–F30 | 2.624 | 1 | 0.164 | 1.42 | 1.21 |
| Rb6–F14 | 2.638 | 1 | 0.158 | 1.42 | 1.21 |
| Rb1–F2 | 2.656 | 1 | 0.152 | 1.43 | 1.22 |
| Rb2–F4 | 2.688 | 1 | 0.137 | 1.45 | 1.24 |
| Rb5–F12 | 2.695 | 1 | 0.139 | 1.46 | 1.24 |
| Rb4–F3 | 2.707 | 1 | 0.136 | 1.46 | 1.25 |
| Rb2–F7 | 2.710 | 1 | 0.135 | 1.46 | 1.25 |
| Rb3–F3 | 2.724 | 1 | 0.129 | 1.47 | 1.25 |
| Rb1–F28 | 2.753 | 1 | 0.123 | 1.49 | 1.27 |
| Rb6–F31 | 2.772 | 1 | 0.121 | 1.50 | 1.28 |
| Rb6–F15 | 2.777 | 1 | 0.119 | 1.50 | 1.28 |
| Rb6–F18 | 2.782 | 1 | 0.115 | 1.50 | 1.28 |
| Rb4–F10 | 2.784 | 1 | 0.112 | 1.50 | 1.28 |
| Rb1–F20 | 2.788 | 1 | 0.113 | 1.51 | 1.28 |
| Rb4–F2 | 2.791 | 1 | 0.113 | 1.51 | 1.28 |
| Rb6–F22 | 2.794 | 1 | 0.110 | 1.51 | 1.29 |
| Rb2–F30 | 2.806 | 1 | 0.108 | 1.52 | 1.29 |
| Rb1–F6 | 2.812 | 1 | 0.108 | 1.52 | 1.29 |
| Rb3–F28 | 2.812 | 1 | 0.109 | 1.52 | 1.29 |
| Rb3–F24 | 2.827 | 1 | 0.105 | 1.53 | 1.30 |
| Rb2–F1 | 2.837 | 1 | 0.100 | 1.53 | 1.31 |
| Rb4–F17 | 2.851 | 1 | 0.100 | 1.54 | 1.31 |
| Rb6–F13 | 2.853 | 1 | 0.097 | 1.54 | 1.31 |
| Rb2–F29 | 2.856 | 1 | 0.098 | 1.54 | 1.31 |
| Rb4–F8 | 2.858 | 1 | 0.097 | 1.54 | 1.31 |
| Rb5–F14 | 2.858 | 1 | 0.094 | 1.54 | 1.31 |
| Rb3–F31 | 2.870 | 1 | 0.094 | 1.55 | 1.32 |
| Rb5–F9 | 2.879 | 1 | 0.091 | 1.55 | 1.32 |
| Rb1–F24 | 2.904 | 1 | 0.090 | 1.57 | 1.34 |
| Rb6–F7 | 2.916 | 1 | 0.085 | 1.55 | 1.37 |
| Rb3–F21 | 2.918 | 1 | 0.087 | 1.55 | 1.37 |
| Rb1–F29 | 2.922 | 1 | 0.087 | 1.55 | 1.37 |
| Rb2–F24 | 2.936 | 1 | 0.085 | 1.59 | 1.35 |
| Rb4–F6 | 2.939 | 1 | 0.081 | 1.59 | 1.35 |
| Rb3–F6 | 2.945 | 1 | 0.077 | 1.59 | 1.35 |
| Rb4–F26 | 2.963 | 1 | 0.078 | 1.60 | 1.36 |
| Rb5–F24 | 2.963 | 1 | 0.079 | 1.60 | 1.36 |
| Rb5–F1 | 3.016 | 1 | 0.066 | 1.63 | 1.39 |
| Rb5–F21 | 3.029 | 1 | 0.066 | 1.64 | 1.39 |
| Rb4–F19 | 3.057 | 1 | 0.064 | 1.62 | 1.44 |
| Rb1–F23 | 3.091 | 1 | 0.060 | 1.64 | 1.45 |
| Rb3–F29 | 3.096 | 1 | 0.060 | 1.64 | 1.46 |
| K6–Tl2 | 3.413 | 1 | 0.051 | 1.60 | 1.81 |
| K1–Hg2 | 3.538 | 1 | 0.041 | 1.63 | 1.91 |
| K2–Rb6 | 3.520 | 1 | 0.028 | 1.69 | 1.83 |
| K4–Rb6 | 3.542 | 1 | 0.027 | 1.70 | 1.84 |
| K5–Rb4 | 3.673 | 1 | 0.022 | 1.76 | 1.91 |
| K1–Rb1 | 3.779 | 1 | 0.017 | 1.81 | 1.97 |
| K5–Rb4 | 3.810 | 1 | 0.018 | 1.83 | 1.98 |
| Rb3–Tl6 | 3.880 | 1 | 0.028 | 1.86 | 2.02 |
| Rb1–Tl6 | 3.969 | 1 | 0.024 | 1.91 | 2.06 |
| Rb2–Tl6 | 4.175 | 1 | 0.017 | 1.96 | 2.21 |
| Rb5–Tl6 | 4.256 | 1 | 0.015 | 2.00 | 2.26 |
| Rb2–Rb5 | 3.695 | 1 | 0.026 | 1.85 | 1.85 |
| Rb3–Rb5 | 4.045 | 1 | 0.014 | 2.02 | 2.02 |
| K1–K6 | 3.851 | 1 | 0.015 | 1.93 | 1.93 |

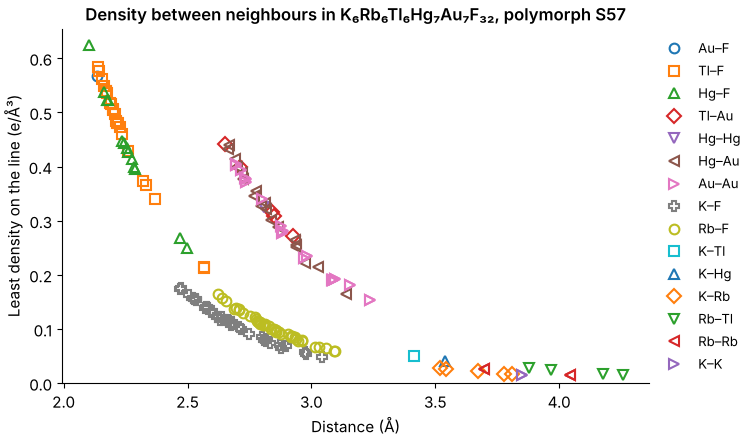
The least electron density on the straight line between each pair of neighbours, against their distance.

This is the density in e/Å³ along the densest contact of each pair of elements, against the share of the way from the first atom to the second.

| Share | Au–F, 2.14 Å | Tl–F, 2.14 Å | Hg–F, 2.10 Å | Tl–Au, 2.65 Å | Hg–Hg, 2.81 Å | Hg–Au, 2.67 Å | Au–Au, 2.69 Å | K–F, 2.48 Å | Rb–F, 2.62 Å | K–Tl, 3.41 Å | K–Hg, 3.54 Å | K–Rb, 3.52 Å | Rb–Tl, 3.88 Å | Rb–Rb, 3.70 Å | K–K, 3.85 Å |
| --- | --- | --- | --- | --- | --- | --- | --- | --- | --- | --- | --- | --- | --- | --- | --- |
| 0.15 | 60.9 | 57.5 | 63.7 | 26 | 21.3 | 25 | 23.8 | 5.7 | 14.3 | 3.73 | 3.55 | 3.57 | 3.1 | 3.52 | 3.06 |
| 0.20 | 20.2 | 21.1 | 21.7 | 11.4 | 9.21 | 10.8 | 10 | 3.85 | 4.13 | 2.06 | 1.84 | 1.88 | 1.55 | 1.78 | 1.37 |
| 0.25 | 10.5 | 11.3 | 11.5 | 4.94 | 3.94 | 4.8 | 4.53 | 2.63 | 2.35 | 0.921 | 0.784 | 0.805 | 0.709 | 0.871 | 0.517 |
| 0.30 | 5.51 | 5.81 | 6.05 | 2.2 | 1.74 | 2.18 | 2.1 | 1.54 | 1.47 | 0.382 | 0.312 | 0.322 | 0.295 | 0.387 | 0.186 |
| 0.35 | 2.84 | 2.94 | 3.1 | 1.11 | 0.869 | 1.11 | 1.07 | 0.843 | 0.866 | 0.16 | 0.127 | 0.128 | 0.121 | 0.166 | 0.0693 |
| 0.40 | 1.51 | 1.54 | 1.64 | 0.674 | 0.507 | 0.67 | 0.63 | 0.452 | 0.49 | 0.0776 | 0.0605 | 0.0554 | 0.0527 | 0.0719 | 0.0302 |
| 0.45 | 0.88 | 0.901 | 0.964 | 0.496 | 0.362 | 0.489 | 0.451 | 0.257 | 0.281 | 0.0526 | 0.0419 | 0.0311 | 0.0305 | 0.0357 | 0.0179 |
| 0.50 | 0.619 | 0.637 | 0.683 | 0.442 | 0.325 | 0.44 | 0.404 | 0.182 | 0.184 | 0.0545 | 0.0451 | 0.0293 | 0.0292 | 0.0265 | 0.0151 |
| 0.55 | 0.571 | 0.587 | 0.628 | 0.486 | 0.366 | 0.488 | 0.45 | 0.19 | 0.166 | 0.0766 | 0.0659 | 0.0459 | 0.0436 | 0.0357 | 0.0178 |
| 0.60 | 0.692 | 0.705 | 0.756 | 0.67 | 0.515 | 0.672 | 0.627 | 0.277 | 0.223 | 0.13 | 0.117 | 0.0949 | 0.0813 | 0.0722 | 0.0301 |
| 0.65 | 1.02 | 1.03 | 1.11 | 1.13 | 0.878 | 1.12 | 1.06 | 0.482 | 0.379 | 0.257 | 0.233 | 0.213 | 0.166 | 0.166 | 0.0697 |
| 0.70 | 1.68 | 1.69 | 1.79 | 2.23 | 1.75 | 2.2 | 2.09 | 0.921 | 0.729 | 0.587 | 0.531 | 0.479 | 0.363 | 0.388 | 0.187 |
| 0.75 | 2.87 | 2.89 | 3.02 | 4.81 | 3.93 | 4.72 | 4.53 | 1.83 | 1.5 | 1.53 | 1.35 | 1.03 | 0.885 | 0.872 | 0.52 |
| 0.80 | 4.97 | 4.99 | 5.15 | 10.6 | 9.21 | 10.4 | 10 | 3.63 | 3.1 | 4.43 | 3.84 | 2 | 2.53 | 1.78 | 1.38 |
| 0.85 | 8.22 | 8.24 | 8.39 | 25.1 | 21.4 | 24.6 | 23.8 | 6.98 | 6.29 | 12.7 | 11.1 | 4.04 | 8.28 | 3.52 | 3.07 |

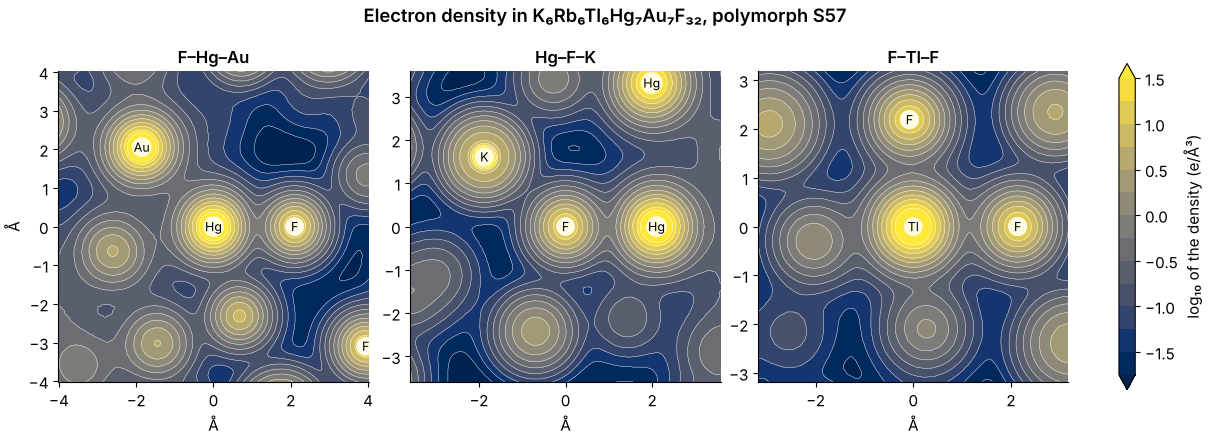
The density of all electrons in planes through F–Hg–Au, Hg–F–K and F–Tl–F, with contours a quarter of a decade apart. Atoms within 0.35 Å of a plane are labelled.

The electron localisation function, ELF, is near 1 where electrons pair, 0.5 in a uniform gas, and near 0 between closed shells. It was found from the smooth valence orbitals on a grid of 42×70×108 points, so it is only qualitative near a nucleus, and means nothing inside the cores. These are its values along the same lines.

| Share | Au–F | Tl–F | Hg–F | Tl–Au | Hg–Hg | Hg–Au | Au–Au | K–F | Rb–F | K–Tl | K–Hg | K–Rb | Rb–Tl | Rb–Rb | K–K |
| --- | --- | --- | --- | --- | --- | --- | --- | --- | --- | --- | --- | --- | --- | --- | --- |
| 0.25 | 0.63 | 0.18 | 0.60 | 0.16 | 0.52 | 0.51 | 0.56 | 0.87 | 0.89 | 0.84 | 0.83 | 0.84 | 0.86 | 0.88 | 0.78 |
| 0.30 | 0.58 | 0.15 | 0.56 | 0.27 | 0.42 | 0.43 | 0.46 | 0.86 | 0.89 | 0.68 | 0.63 | 0.69 | 0.74 | 0.80 | 0.51 |
| 0.35 | 0.48 | 0.19 | 0.47 | 0.38 | 0.33 | 0.34 | 0.35 | 0.78 | 0.85 | 0.28 | 0.23 | 0.35 | 0.43 | 0.61 | 0.13 |
| 0.40 | 0.33 | 0.25 | 0.34 | 0.39 | 0.26 | 0.30 | 0.28 | 0.52 | 0.68 | 0.04 | 0.03 | 0.06 | 0.08 | 0.22 | 0.02 |
| 0.45 | 0.20 | 0.25 | 0.21 | 0.34 | 0.24 | 0.29 | 0.26 | 0.17 | 0.34 | 0.02 | 0.01 | 0.01 | 0.01 | 0.02 | 0.01 |
| 0.50 | 0.13 | 0.20 | 0.14 | 0.30 | 0.24 | 0.30 | 0.26 | 0.04 | 0.08 | 0.02 | 0.02 | 0.01 | 0.02 | 0.01 | 0.00 |
| 0.55 | 0.16 | 0.20 | 0.17 | 0.26 | 0.25 | 0.28 | 0.26 | 0.06 | 0.04 | 0.05 | 0.06 | 0.04 | 0.09 | 0.02 | 0.01 |
| 0.60 | 0.34 | 0.36 | 0.35 | 0.26 | 0.28 | 0.29 | 0.28 | 0.25 | 0.16 | 0.10 | 0.12 | 0.29 | 0.29 | 0.23 | 0.02 |
| 0.65 | 0.62 | 0.60 | 0.62 | 0.33 | 0.34 | 0.35 | 0.35 | 0.57 | 0.48 | 0.20 | 0.21 | 0.64 | 0.40 | 0.62 | 0.14 |
| 0.70 | 0.77 | 0.77 | 0.77 | 0.45 | 0.42 | 0.46 | 0.45 | 0.78 | 0.73 | 0.30 | 0.32 | 0.82 | 0.44 | 0.80 | 0.53 |
| 0.75 | 0.80 | 0.80 | 0.79 | 0.56 | 0.52 | 0.56 | 0.55 | 0.84 | 0.83 | 0.27 | 0.43 | 0.88 | 0.43 | 0.88 | 0.79 |

| Pair | Mean ELF where the density is least |
| --- | --- |
| Au–F | 0.14 |
| Tl–F | 0.15 |
| Hg–F | 0.12 |
| Tl–Au | 0.27 |
| Hg–Hg | 0.24 |
| Hg–Au | 0.22 |
| Au–Au | 0.20 |
| K–F | 0.03 |
| Rb–F | 0.03 |
| K–Tl | 0.01 |
| K–Hg | 0.01 |
| K–Rb | 0.01 |
| Rb–Tl | 0.01 |
| Rb–Rb | 0.01 |
| K–K | 0.00 |

Its maxima above 0.6 that lie over 0.45 Å from every nucleus mark bonding pairs, lone pairs, or the closed outer shell of an anion or a cation. One this close to a heavy atom can lie inside its core. In a void with almost no density the function is unreliable. Those over 0.5 Å beyond the nearest atom's covalent radius aren't listed. This is the highest beside each site.

| Nearest site | ELF | Fractional position | Distance (Å) | Next nearest | Its distance (Å) |
| --- | --- | --- | --- | --- | --- |
| Rb1 | 0.90 | 0.452 0.514 0.861 | 0.77 | F20 | 2.37 |
| Rb5 | 0.90 | 0.048 0.529 0.509 | 0.75 | F30 | 2.34 |
| Rb6 | 0.90 | 0.976 0.129 0.602 | 0.79 | F14 | 2.30 |
| Rb3 | 0.90 | 0.810 0.743 0.769 | 0.75 | F3 | 2.40 |
| Rb2 | 0.90 | 0.548 0.314 0.657 | 0.74 | F4 | 2.25 |
| Rb4 | 0.90 | 0.905 0.686 0.009 | 0.79 | F10 | 2.23 |
| K4 | 0.88 | 0.262 0.829 0.444 | 0.66 | F12 | 2.14 |
| K6 | 0.88 | 0.333 0.900 0.824 | 0.68 | F3 | 2.31 |
| K3 | 0.88 | 0.738 0.743 0.398 | 0.67 | F32 | 2.10 |
| K1 | 0.88 | 0.500 0.114 0.935 | 0.65 | F16 | 2.10 |
| K2 | 0.88 | 0.619 0.029 0.509 | 0.68 | F18 | 2.21 |
| K5 | 0.88 | 0.286 0.814 0.019 | 0.68 | F19 | 2.18 |
| F32 | 0.85 | 0.643 0.886 0.389 | 0.56 | K3 | 2.09 |
| F27 | 0.85 | 0.786 0.743 0.296 | 0.57 | K3 | 1.97 |
| F8 | 0.85 | 0.571 0.771 0.130 | 0.54 | K5 | 2.25 |
| F14 | 0.85 | 0.048 0.357 0.509 | 0.55 | Rb5 | 2.32 |
| F16 | 0.85 | 0.738 0.157 0.898 | 0.55 | K1 | 2.12 |
| F28 | 0.85 | 0.405 0.771 0.759 | 0.57 | K6 | 2.13 |
| F12 | 0.85 | 0.405 0.629 0.519 | 0.55 | K3 | 2.32 |
| F4 | 0.85 | 0.571 0.171 0.741 | 0.57 | Rb2 | 2.31 |
| F5 | 0.85 | 0.476 0.071 0.056 | 0.54 | K1 | 2.14 |
| F25 | 0.85 | 0.167 0.900 0.139 | 0.54 | K5 | 2.30 |
| F13 | 0.85 | 0.857 0.057 0.444 | 0.55 | K2 | 2.15 |
| F19 | 0.85 | 0.119 0.000 0.917 | 0.55 | Hg2 | 2.34 |
| F10 | 0.85 | 0.643 0.600 0.028 | 0.52 | Hg5 | 2.49 |
| F2 | 0.85 | 0.357 0.629 0.944 | 0.56 | Rb1 | 2.28 |
| F30 | 0.85 | 0.643 0.500 0.519 | 0.54 | F1 | 2.35 |
| F15 | 0.85 | 0.048 0.171 0.704 | 0.57 | Tl2 | 2.39 |
| F21 | 0.85 | 0.738 0.771 0.546 | 0.56 | K2 | 2.39 |
| F3 | 0.85 | 0.071 0.886 0.824 | 0.57 | K6 | 2.06 |
| F29 | 0.85 | 0.667 0.500 0.676 | 0.56 | Tl1 | 2.35 |
| F20 | 0.85 | 0.619 0.300 0.963 | 0.57 | Tl4 | 2.35 |
| F7 | 0.85 | 0.738 0.171 0.556 | 0.55 | Tl5 | 2.29 |
| F1 | 0.85 | 0.429 0.443 0.454 | 0.57 | Tl5 | 2.34 |
| F31 | 0.85 | 0.762 0.914 0.704 | 0.56 | Rb3 | 2.32 |
| F6 | 0.85 | 0.857 0.557 0.898 | 0.53 | Tl4 | 2.33 |
| F18 | 0.85 | 0.429 0.114 0.463 | 0.57 | K2 | 2.24 |
| F24 | 0.85 | 0.143 0.571 0.685 | 0.56 | Tl1 | 2.44 |
| F26 | 0.85 | 0.619 0.871 0.889 | 0.55 | Tl2 | 2.35 |
| F22 | 0.85 | 0.262 0.857 0.583 | 0.56 | K4 | 2.27 |
| F17 | 0.85 | 0.048 0.686 0.093 | 0.57 | Rb4 | 2.29 |
| F9 | 0.85 | 0.119 0.743 0.407 | 0.54 | K4 | 2.05 |
| F11 | 0.85 | 0.405 0.886 0.306 | 0.55 | F32 | 2.50 |
| F23 | 0.84 | 0.167 0.271 0.935 | 0.56 | K1 | 2.09 |
| Au1 | 0.64 | 0.952 0.129 0.324 | 0.49 | F13 | 1.78 |
| Au2 | 0.64 | 0.381 0.471 0.269 | 0.50 | Hg3 | 2.37 |
| Au7 | 0.64 | 0.786 0.129 0.148 | 0.50 | Hg1 | 2.27 |
| Au3 | 0.64 | 0.690 0.300 0.269 | 0.51 | Au4 | 2.51 |
| Au6 | 0.63 | 0.000 0.314 0.130 | 0.48 | Tl4 | 2.30 |
| Au4 | 0.63 | 0.429 0.243 0.222 | 0.50 | Hg7 | 2.33 |
| Au5 | 0.63 | 0.952 0.443 0.306 | 0.50 | Au3 | 2.47 |
| Hg3 | 0.61 | 0.310 0.271 0.398 | 0.48 | F18 | 1.81 |
| Hg2 | 0.61 | 0.976 0.043 0.019 | 0.50 | F19 | 1.72 |
| Hg1 | 0.61 | 0.690 0.900 0.157 | 0.51 | F8 | 1.75 |
| Hg7 | 0.61 | 0.595 0.043 0.333 | 0.49 | F32 | 1.65 |
| Hg4 | 0.61 | 0.286 0.086 0.148 | 0.52 | F5 | 1.72 |
| Hg5 | 0.61 | 0.333 0.514 0.056 | 0.52 | F2 | 1.69 |
| Hg6 | 0.60 | 0.833 0.600 0.176 | 0.47 | F17 | 1.78 |

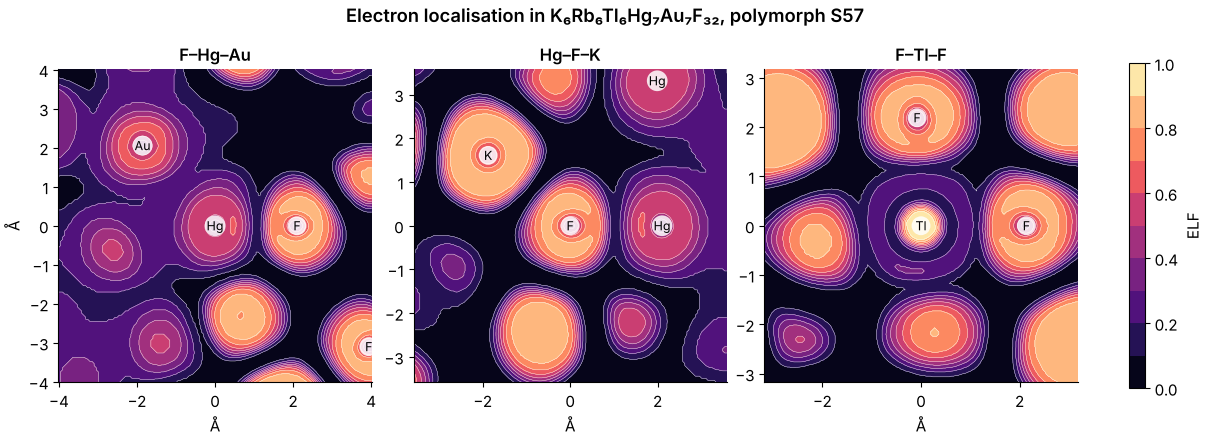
The electron localisation function of the valence electrons in planes through F–Hg–Au, Hg–F–K and F–Tl–F. Atoms within 0.35 Å of a plane are labelled, and values inside their cores mean nothing. Any specks or ragged edges where the density is low are numerical noise.

VASP averages an electron's electrostatic energy in the smooth density over a small sphere round each nucleus. Between atoms of one element, a lower energy tends to bind the core electrons more tightly. It isn't a core level, which also feels exchange and correlation, and the true shape of the atom's own shells inside its sphere. So calculated core levels can split by more or less. These are VASP's values in eV, with the atoms in order of atomic number.

```
 average (electrostatic) potential at core
       1-119.1518       2-118.8304       3-119.3918       4-119.3354       5-119.2140
       6-119.2211       7-118.9633       8-119.5240       9-118.7755      10-119.4160
      11-119.3743      12-119.2652      13-119.2871      14-119.3209      15-119.4551
      16-119.8346      17-119.0858      18-119.3557      19-119.1122      20-119.3650
      21-119.1207      22-119.0292      23-119.2358      24-119.2637      25-119.7379
      26-119.2169      27-119.4327      28-119.1057      29-119.0565      30-118.7585
      31-119.1372      32-119.3375      33 -82.6356      34 -82.4505      35 -82.2375
      36 -82.7738      37 -82.4531      38 -82.6581      39 -57.5767      40 -57.6173
      41 -57.5858      42 -57.3954      43 -57.4291      44 -57.5485      45 -97.3189
      46 -97.7534      47 -98.0323      48 -98.1181      49 -97.7777      50 -97.8386
      51 -97.9313      52 -98.1041      53 -98.3353      54 -98.3632      55 -98.5186
      56 -98.2975      57 -98.2169      58 -98.8025      59 -56.1119      60 -56.2782
      61 -56.1655      62 -56.4633      63 -56.2801      64 -55.9565
```

| Site | Energy at the core (eV) | Below the element's mean (eV) | Madelung potential of the Bader charges (V) | Of the nominal charges (V) |
| --- | --- | --- | --- | --- |
| K1 | -82.636 | +0.10 | -9.03 | -15.40 |
| K2 | -82.451 | -0.08 | -9.78 | -18.71 |
| K3 | -82.237 | -0.30 | -9.18 | -11.32 |
| K4 | -82.774 | +0.24 | -9.12 | -12.26 |
| K5 | -82.453 | -0.08 | -9.94 | -11.42 |
| K6 | -82.658 | +0.12 | -9.96 | -25.74 |
| Rb1 | -57.577 | +0.05 | -8.72 | -18.20 |
| Rb2 | -57.617 | +0.09 | -9.09 | -22.01 |
| Rb3 | -57.586 | +0.06 | -9.05 | -24.61 |
| Rb4 | -57.395 | -0.13 | -9.41 | -14.45 |
| Rb5 | -57.429 | -0.10 | -8.87 | -18.17 |
| Rb6 | -57.548 | +0.02 | -9.11 | -19.46 |
| Tl1 | -56.112 | -0.10 | -18.62 | -29.22 |
| Tl2 | -56.278 | +0.07 | -18.83 | -29.48 |
| Tl3 | -56.166 | -0.04 | -10.34 | -1.18 |
| Tl4 | -56.463 | +0.25 | -9.57 | -1.23 |
| Tl5 | -56.280 | +0.07 | -10.81 | -4.53 |
| Tl6 | -55.956 | -0.25 | -8.69 | -20.90 |
| Hg1 | -98.104 | -0.27 | -7.70 | -0.05 |
| Hg2 | -98.335 | -0.04 | -6.53 | -5.36 |
| Hg3 | -98.363 | -0.01 | -5.72 | +5.69 |
| Hg4 | -98.519 | +0.14 | -4.86 | +9.20 |
| Hg5 | -98.297 | -0.08 | -5.42 | +6.42 |
| Hg6 | -98.217 | -0.16 | -5.81 | +7.51 |
| Hg7 | -98.802 | +0.43 | -4.33 | +9.33 |
| Au1 | -97.319 | -0.51 | +0.99 | +15.80 |
| Au2 | -97.753 | -0.07 | +4.20 | +16.92 |
| Au3 | -98.032 | +0.21 | +5.33 | +23.21 |
| Au4 | -98.118 | +0.29 | +5.34 | +25.19 |
| Au5 | -97.778 | -0.05 | +4.53 | +19.37 |
| Au6 | -97.839 | +0.01 | +5.43 | +21.76 |
| Au7 | -97.931 | +0.11 | +5.38 | +18.39 |
| F1 | -119.152 | -0.09 | +6.38 | +8.14 |
| F2 | -118.830 | -0.41 | +5.15 | +6.00 |
| F3 | -119.392 | +0.15 | +6.49 | -7.12 |
| F4 | -119.335 | +0.09 | +6.75 | -6.32 |
| F5 | -119.214 | -0.03 | +7.03 | +14.54 |
| F6 | -119.221 | -0.02 | +5.95 | +1.63 |
| F7 | -118.963 | -0.28 | +5.63 | +0.50 |
| F8 | -119.524 | +0.28 | +5.84 | +13.53 |
| F9 | -118.775 | -0.47 | +6.76 | +9.37 |
| F10 | -119.416 | +0.18 | +6.88 | +16.26 |
| F11 | -119.374 | +0.13 | +6.95 | +17.13 |
| F12 | -119.265 | +0.02 | +6.85 | -1.55 |
| F13 | -119.287 | +0.05 | +6.14 | +13.49 |
| F14 | -119.321 | +0.08 | +6.29 | +6.63 |
| F15 | -119.455 | +0.21 | +6.58 | -6.84 |
| F16 | -119.835 | +0.59 | +6.26 | -1.40 |
| F17 | -119.086 | -0.16 | +6.52 | +17.96 |
| F18 | -119.356 | +0.11 | +6.81 | +12.65 |
| F19 | -119.112 | -0.13 | +5.35 | +1.36 |
| F20 | -119.365 | +0.12 | +6.97 | +7.85 |
| F21 | -119.121 | -0.12 | +6.57 | -4.57 |
| F22 | -119.029 | -0.21 | +6.67 | -5.64 |
| F23 | -119.236 | -0.01 | +7.19 | +6.80 |
| F24 | -119.264 | +0.02 | +7.43 | -5.89 |
| F25 | -119.738 | +0.50 | +6.73 | +16.19 |
| F26 | -119.217 | -0.02 | +6.37 | -3.49 |
| F27 | -119.433 | +0.19 | +6.49 | +16.02 |
| F28 | -119.106 | -0.14 | +6.15 | -8.08 |
| F29 | -119.056 | -0.18 | +6.75 | -6.60 |
| F30 | -118.758 | -0.48 | +6.23 | +1.81 |
| F31 | -119.137 | -0.10 | +6.56 | -7.89 |
| F32 | -119.338 | +0.10 | +5.76 | +10.06 |

The Madelung potentials are Ewald sums over point charges at the other nuclei. A higher one binds electrons more tightly, but it leaves out the atom's own charge and the shapes of its neighbours, so it need not follow small shifts. Their energy, E = ½ Σ qV, is -3.14 eV per atom with the Bader charges and -2.01 with the nominal ones.

## Thermal expansion and heat capacity of polymorph S57

The phonons here are calculated in the learned interatomic potential that was used for the structure search.

A harmonic crystal doesn't expand. A real one does because its frequencies change with strain, so that straining it can lower the phonons' free energy at the cost of some elastic energy. Two routes are taken. The first expands to first order about the static structure, which gives every direction. The second finds the least of the free energy over several volumes, which also gives the bulk modulus against temperature, but it keeps the static shape of the cell at each volume. Neither includes the change of frequency that the phonons' own amplitudes bring.

### Polymorph S57

The structure (P1, 64 atoms) was taken from DFT and relaxed again in the learned potential, since phonons need a structure at rest in the forces that are used. Its volume went from 19.046 to 19.210 Å³ per atom, a change of 0.9%, and the furthest that an atom moved within the cell was 0.614 Å. The conventional cell is then a = 6.980, b = 11.191 and c = 16.629 Å, with α = 74.9°, β = 79.2° and γ = 83.9°.

The force constants come from moving each of the 64 atoms of the primitive cell by ±0.02 Å along three axes, in a supercell of 2176 atoms whose shortest repeat is 36.1 Å. On a mesh of 10×6×4 wave vectors, which avoids Γ, the frequencies reach 14.32 THz and average 4.91 THz. The lowest is 0.11 THz, so none is imaginary.

The mesh's modes are spread as follows, per atom of the crystal. Each mode is divided among the elements by their shares of its kinetic energy.

| Frequency (THz) | All | F | K | Rb | Au | Hg | Tl |
| --- | --- | --- | --- | --- | --- | --- | --- |
| 0.00 to 0.48 | 0.0148 | 0.0014 | 0.0005 | 0.0012 | 0.0041 | 0.0045 | 0.0031 |
| 0.48 to 0.95 | 0.1299 | 0.0123 | 0.0040 | 0.0160 | 0.0280 | 0.0372 | 0.0324 |
| 0.95 to 1.43 | 0.2410 | 0.0253 | 0.0091 | 0.0336 | 0.0427 | 0.0632 | 0.0671 |
| 1.43 to 1.91 | 0.2452 | 0.0293 | 0.0152 | 0.0456 | 0.0482 | 0.0568 | 0.0501 |
| 1.91 to 2.39 | 0.2250 | 0.0320 | 0.0262 | 0.0458 | 0.0433 | 0.0468 | 0.0309 |
| 2.39 to 2.86 | 0.1801 | 0.0387 | 0.0241 | 0.0419 | 0.0311 | 0.0271 | 0.0172 |
| 2.86 to 3.34 | 0.2042 | 0.0729 | 0.0296 | 0.0399 | 0.0264 | 0.0222 | 0.0133 |
| 3.34 to 3.82 | 0.1725 | 0.0693 | 0.0262 | 0.0259 | 0.0226 | 0.0146 | 0.0139 |
| 3.82 to 4.30 | 0.1549 | 0.0778 | 0.0263 | 0.0123 | 0.0198 | 0.0112 | 0.0076 |
| 4.30 to 4.77 | 0.1479 | 0.0773 | 0.0246 | 0.0061 | 0.0230 | 0.0121 | 0.0048 |
| 4.77 to 5.25 | 0.1431 | 0.0780 | 0.0298 | 0.0023 | 0.0214 | 0.0072 | 0.0045 |
| 5.25 to 5.73 | 0.1367 | 0.0946 | 0.0141 | 0.0035 | 0.0142 | 0.0051 | 0.0053 |
| 5.73 to 6.21 | 0.1115 | 0.0906 | 0.0123 | 0.0017 | 0.0009 | 0.0022 | 0.0038 |
| 6.21 to 6.68 | 0.1078 | 0.0920 | 0.0086 | 0.0018 | 0.0004 | 0.0018 | 0.0031 |
| 6.68 to 7.16 | 0.1040 | 0.0879 | 0.0100 | 0.0014 | 0.0003 | 0.0024 | 0.0020 |
| 7.16 to 7.64 | 0.0875 | 0.0763 | 0.0070 | 0.0009 | 0.0002 | 0.0018 | 0.0014 |
| 7.64 to 8.12 | 0.0770 | 0.0666 | 0.0070 | 0.0007 | 0.0001 | 0.0013 | 0.0013 |
| 8.12 to 8.59 | 0.0480 | 0.0417 | 0.0042 | 0.0002 | 0.0000 | 0.0008 | 0.0010 |
| 8.59 to 9.07 | 0.0258 | 0.0243 | 0.0006 | 0.0000 | 0.0000 | 0.0006 | 0.0001 |
| 9.07 to 9.55 | 0.0414 | 0.0398 | 0.0003 | 0.0001 | 0.0001 | 0.0005 | 0.0008 |
| 9.55 to 10.03 | 0.0678 | 0.0643 | 0.0004 | 0.0001 | 0.0001 | 0.0017 | 0.0013 |
| 10.03 to 10.50 | 0.0368 | 0.0346 | 0.0002 | 0.0000 | 0.0001 | 0.0009 | 0.0010 |
| 10.50 to 10.98 | 0.0754 | 0.0697 | 0.0003 | 0.0000 | 0.0007 | 0.0030 | 0.0017 |
| 10.98 to 11.46 | 0.0387 | 0.0351 | 0.0001 | 0.0000 | 0.0003 | 0.0007 | 0.0024 |
| 11.46 to 11.94 | 0.0496 | 0.0454 | 0.0002 | 0.0000 | 0.0001 | 0.0008 | 0.0031 |
| 11.94 to 12.41 | 0.0320 | 0.0293 | 0.0001 | 0.0000 | 0.0000 | 0.0004 | 0.0022 |
| 12.41 to 12.89 | 0.0350 | 0.0312 | 0.0001 | 0.0000 | 0.0000 | 0.0002 | 0.0035 |
| 12.89 to 13.37 | 0.0193 | 0.0170 | 0.0001 | 0.0000 | 0.0000 | 0.0001 | 0.0021 |
| 13.85 to 14.32 | 0.0469 | 0.0454 | 0.0002 | 0.0000 | 0.0000 | 0.0010 | 0.0002 |

#### Heat capacity and entropy

With x = hν/kT, a mode adds k·x²eˣ/(eˣ − 1)² to the heat capacity, k[x/(eˣ − 1) − ln(1 − e⁻ˣ)] to the entropy, and hν/2 + kT ln(1 − e⁻ˣ) to the free energy. These are averaged over the mesh, and given per atom. The mean square frequency is 35.51 THz², which corresponds to a Debye temperature of (h/k)·√(5⟨ν²⟩/3) = 369 K.

| T (K) | Free energy (meV) | Energy (meV) | Entropy (k) | Cv (k) | Cv (J/(g K)) |
| --- | --- | --- | --- | --- | --- |
| 0 | 30.47 | 30.47 | 0.0000 | 0.0000 | 0.0000 |
| 30 | 30.13 | 31.14 | 0.3913 | 0.6659 | 0.0661 |
| 40 | 29.69 | 31.83 | 0.6197 | 0.9301 | 0.0923 |
| 50 | 29.06 | 32.73 | 0.8530 | 1.1643 | 0.1155 |
| 75 | 26.61 | 35.77 | 1.4185 | 1.6307 | 0.1618 |
| 100 | 22.98 | 39.66 | 1.9358 | 1.9631 | 0.1947 |
| 125 | 18.30 | 44.16 | 2.4009 | 2.2012 | 0.2183 |
| 150 | 12.67 | 49.10 | 2.8183 | 2.3735 | 0.2354 |
| 200 | −1.06 | 59.85 | 3.5344 | 2.5936 | 0.2573 |
| 250 | −17.61 | 71.32 | 4.1279 | 2.7196 | 0.2698 |
| 300 | −36.51 | 83.22 | 4.6310 | 2.7965 | 0.2774 |
| 350 | −57.42 | 95.38 | 5.0661 | 2.8463 | 0.2823 |
| 400 | −80.09 | 107.72 | 5.4485 | 2.8801 | 0.2857 |
| 450 | −104.31 | 120.18 | 5.7892 | 2.9040 | 0.2881 |
| 500 | −129.93 | 132.74 | 6.0961 | 2.9215 | 0.2898 |
| 600 | −184.83 | 158.02 | 6.6310 | 2.9448 | 0.2921 |
| 700 | −243.98 | 183.46 | 7.0861 | 2.9592 | 0.2935 |
| 800 | −306.79 | 209.01 | 7.4819 | 2.9686 | 0.2945 |
| 900 | −372.80 | 234.62 | 7.8320 | 2.9751 | 0.2951 |
| 1000 | −441.67 | 260.28 | 8.1457 | 2.9798 | 0.2956 |

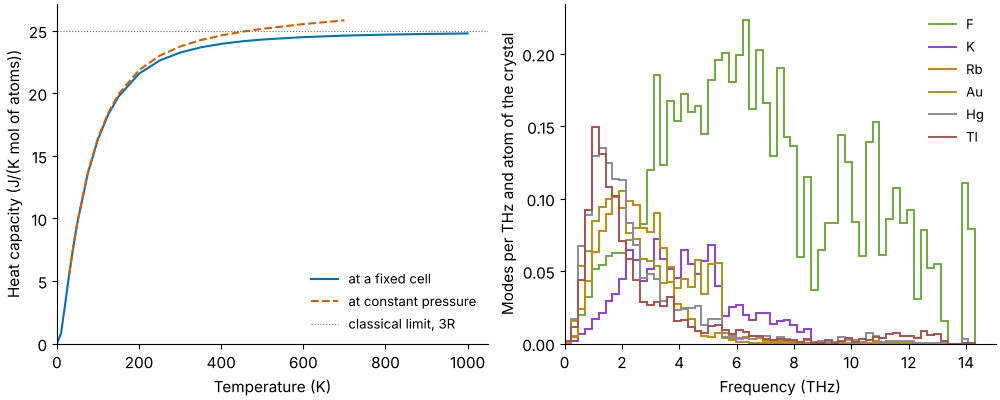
The lattice's heat capacity in S57 (left), and the density of the phonons from which it comes, divided among the elements by their shares of each mode's kinetic energy (right). The curve at constant pressure ends before the strain from warming passes 1.7% in the mean or 3% in one direction.

#### Stiffness

The cell was strained by ±0.6% in each of the six Voigt directions, with shears as engineering strains, and its atoms were relaxed each time. x, y and z are the Cartesian axes in which the conventional cell's unit vectors are a = (1.000, 0.003, −0.008), b = (0.104, 0.995, −0.005), c = (0.194, 0.247, 0.949). Stresses are in GPa, and positive in tension.

| Strain | xx | yy | zz | yz | xz | xy | Energy (meV/atom) | Largest shift (Å) |
| --- | --- | --- | --- | --- | --- | --- | --- | --- |
| +xx | 0.221 | 0.109 | 0.109 | 0.013 | 0.026 | −0.002 | 0.080 | 0.039 |
| −xx | −0.227 | −0.115 | −0.118 | −0.015 | −0.024 | 0.002 | 0.082 | 0.047 |
| +yy | 0.111 | 0.288 | 0.104 | −0.014 | 0.017 | 0.002 | 0.105 | 0.047 |
| −yy | −0.117 | −0.300 | −0.115 | 0.014 | −0.015 | −0.002 | 0.108 | 0.045 |
| +zz | 0.110 | 0.105 | 0.275 | 0.006 | 0.011 | −0.008 | 0.100 | 0.036 |
| −zz | −0.117 | −0.114 | −0.291 | −0.006 | −0.011 | 0.009 | 0.104 | 0.035 |
| +yz | 0.014 | −0.014 | 0.005 | 0.049 | −0.004 | 0.008 | 0.018 | 0.030 |
| −yz | −0.014 | 0.015 | −0.007 | −0.049 | 0.004 | −0.008 | 0.018 | 0.032 |
| +xz | 0.024 | 0.015 | 0.009 | −0.004 | 0.056 | 0.002 | 0.020 | 0.018 |
| −xz | −0.024 | −0.016 | −0.012 | 0.004 | −0.056 | −0.002 | 0.020 | 0.017 |
| +xy | −0.003 | 0.001 | −0.010 | 0.008 | 0.002 | 0.074 | 0.027 | 0.013 |
| −xy | 0.002 | −0.002 | 0.008 | −0.008 | −0.002 | −0.073 | 0.026 | 0.014 |

Each column of the stiffness is the difference between two such stresses over 0.012. So C₁₁ = (0.221 − (−0.227))/0.012 = 37.3 GPa. Making the matrix symmetric and giving it the relaxed structure's symmetry changes no entry by more than 0.1 GPa.

| C (GPa) | xx | yy | zz | yz | xz | xy |
| --- | --- | --- | --- | --- | --- | --- |
| xx | 37.3 | 18.8 | 18.9 | 2.3 | 4.1 | −0.4 |
| yy | 18.8 | 49.1 | 18.2 | −2.4 | 2.6 | 0.3 |
| zz | 18.9 | 18.2 | 47.2 | 1.0 | 1.8 | −1.5 |
| yz | 2.3 | −2.4 | 1.0 | 8.2 | −0.6 | 1.3 |
| xz | 4.1 | 2.6 | 1.8 | −0.6 | 9.3 | 0.3 |
| xy | −0.4 | 0.3 | −1.5 | 1.3 | 0.3 | 12.2 |

Its least eigenvalue is 6.7 GPa, so it resists every strain. Its inverse is the compliance S, and one over the sum of S's upper left nine entries is the static bulk modulus under even pressure, 25.8 GPa.

#### Grüneisen parameters

The force constants were calculated again in each of the twelve strained cells. A mode with eigenvector e and angular frequency ω then has γᵢ = −⟨e|∂D/∂εᵢ|e⟩/(2ω²) = −∂ln ω/∂εᵢ, where D is the dynamical matrix, and its volume parameter is the mean of γ along x, y and z. The optical modes at Γ are these. Modes within 0.005 THz share their mean. No separate long-range electric term is added to the phonons, so the splitting of longitudinal from transverse optical modes is missing at Γ and rough near it.

| Mode | THz | Mostly | γ xx | γ yy | γ zz | γ volume |
| --- | --- | --- | --- | --- | --- | --- |
| 4 | 0.52 | Hg 39% | −12.98 | 2.99 | −2.90 | −4.30 |
| 5 | 0.68 | Tl 33% | −0.04 | 1.49 | 0.69 | 0.71 |
| 6 | 0.70 | Tl 35% | 2.08 | 1.26 | 1.18 | 1.51 |
| 7 | 0.76 | Hg 29% | −1.06 | −0.21 | −0.14 | −0.47 |
| 8 | 0.78 | Tl 36% | 5.00 | 4.01 | 1.58 | 3.53 |
| 9 | 0.90 | Tl 51% | 2.07 | 2.62 | 3.33 | 2.67 |
| 10 | 0.91 | Rb 28% | 3.44 | −1.93 | −0.15 | 0.45 |
| 11 | 0.97 | Hg 35% | 1.95 | 0.92 | 1.43 | 1.43 |
| 12 | 1.01 | Hg 28% | 1.05 | −0.31 | 0.31 | 0.35 |
| 13 | 1.02 | Tl 33% | −1.25 | 0.23 | 0.78 | −0.08 |
| 14 | 1.05 | Hg 48% | −0.86 | 1.81 | 0.93 | 0.63 |
| 15 | 1.11 | Hg 32% | −0.15 | 1.18 | 1.93 | 0.99 |
| 16 | 1.14 | Hg 28% | 0.76 | −0.21 | 0.80 | 0.45 |
| 17 | 1.16 | Tl 31% | 0.03 | 0.77 | 1.35 | 0.72 |
| 18 | 1.19 | Tl 48% | 0.48 | 0.41 | 1.36 | 0.75 |
| 19 | 1.23 | Hg 38% | −0.68 | 1.00 | 0.01 | 0.11 |
| 20 | 1.23 | Tl 29% | −0.68 | 1.00 | 0.01 | 0.11 |
| 21 | 1.30 | Hg 40% | 0.39 | 1.18 | 0.67 | 0.75 |
| 22 | 1.33 | Tl 29% | 1.25 | 0.61 | 0.10 | 0.65 |
| 23 | 1.36 | Hg 26% | 1.31 | 0.42 | 0.68 | 0.80 |
| 24 | 1.37 | Hg 29% | 0.08 | 0.61 | 1.32 | 0.67 |
| 25 | 1.43 | Tl 24% | −0.15 | 0.02 | 1.01 | 0.29 |
| 26 | 1.45 | Hg 28% | 0.86 | 0.61 | 0.54 | 0.67 |
| 27 | 1.51 | Tl 27% | 1.36 | 1.63 | 0.92 | 1.30 |
| 28 | 1.53 | Hg 39% | 1.60 | 0.26 | 0.13 | 0.66 |
| 29 | 1.56 | Tl 30% | 0.06 | 1.21 | 0.62 | 0.63 |
| 30 | 1.59 | Au 26% | 0.23 | 0.84 | 0.77 | 0.61 |
| 31 | 1.61 | Hg 33% | 2.58 | 1.59 | 0.36 | 1.51 |
| 32 | 1.63 | Au 32% | −0.26 | 0.32 | 0.85 | 0.30 |
| 33 | 1.70 | Au 31% | 0.59 | 0.98 | 0.95 | 0.84 |
| 34 | 1.71 | Hg 31% | 0.11 | 1.14 | 1.28 | 0.85 |
| 35 | 1.74 | Rb 28% | 1.01 | 0.81 | 1.48 | 1.10 |
| 36 | 1.80 | Hg 32% | −0.78 | 1.02 | 0.70 | 0.31 |
| 37 | 1.81 | Tl 24% | 0.15 | 0.09 | 1.28 | 0.51 |
| 38 | 1.84 | Rb 33% | 0.76 | 1.67 | 1.54 | 1.32 |
| 39 | 1.86 | Hg 34% | 0.60 | 1.59 | 0.76 | 0.98 |
| 40 | 1.89 | Tl 26% | 0.89 | 1.71 | 0.46 | 1.02 |
| 41 | 1.92 | Au 23% | 0.42 | 1.68 | 1.99 | 1.36 |
| 42 | 1.96 | Au 26% | 0.85 | 1.04 | 1.27 | 1.05 |
| 43 | 1.97 | Rb 33% | 0.68 | 0.46 | 1.00 | 0.71 |
| 44 | 2.02 | Au 30% | 1.39 | 2.07 | 1.06 | 1.50 |
| 45 | 2.06 | Hg 31% | 0.38 | 0.53 | 0.68 | 0.53 |
| 46 | 2.08 | K 24% | 0.82 | 0.43 | 2.51 | 1.25 |
| 47 | 2.12 | Rb 24% | −0.01 | 0.96 | 1.40 | 0.78 |
| 48 | 2.17 | Rb 23% | 0.91 | 1.42 | 2.32 | 1.55 |
| 49 | 2.18 | Rb 26% | 0.84 | 1.41 | 1.88 | 1.38 |
| 50 | 2.20 | Au 24% | 0.55 | 1.73 | 1.55 | 1.28 |
| 51 | 2.22 | Au 28% | 0.00 | 0.53 | 0.97 | 0.50 |
| 52 | 2.28 | Rb 23% | 1.71 | 1.31 | 1.42 | 1.48 |
| 53 | 2.32 | Rb 27% | 1.68 | 1.05 | 1.84 | 1.53 |
| 54 | 2.36 | Au 38% | 1.24 | 1.20 | 0.94 | 1.13 |
| 55 | 2.41 | Rb 32% | 1.16 | 1.91 | 2.45 | 1.84 |
| 56 | 2.45 | Rb 25% | 2.06 | 1.12 | 1.03 | 1.40 |
| 57 | 2.48 | Rb 28% | 1.22 | 1.45 | 1.34 | 1.33 |
| 58 | 2.53 | Au 32% | 1.50 | 0.93 | 1.55 | 1.32 |
| 59 | 2.55 | Rb 31% | 1.40 | 1.81 | 1.61 | 1.61 |
| 60 | 2.58 | Rb 32% | 1.60 | 1.23 | 1.10 | 1.31 |
| 61 | 2.62 | Au 34% | 1.37 | 1.59 | 1.34 | 1.44 |
| 62 | 2.66 | Hg 26% | 0.94 | 0.63 | 1.56 | 1.05 |
| 63 | 2.71 | F 28% | 1.08 | 1.41 | 1.18 | 1.22 |
| 64 | 2.74 | Rb 38% | 1.32 | 1.09 | 1.09 | 1.17 |
| 65 | 2.77 | Rb 29% | 1.19 | 1.01 | 1.36 | 1.19 |
| 66 | 2.83 | F 30% | 0.97 | 1.61 | 1.89 | 1.49 |
| 67 | 2.86 | Rb 30% | 0.34 | 0.86 | 1.27 | 0.82 |
| 68 | 2.91 | F 32% | 1.63 | 1.23 | 1.62 | 1.50 |
| 69 | 2.92 | F 22% | 1.41 | 0.90 | 1.62 | 1.31 |
| 70 | 3.00 | F 27% | 0.73 | 0.95 | 0.60 | 0.76 |
| 71 | 3.07 | F 61% | 2.58 | 1.77 | 0.97 | 1.78 |
| 72 | 3.11 | F 39% | 1.12 | 1.40 | 1.69 | 1.40 |
| 73 | 3.13 | Au 24% | 1.45 | 0.95 | 1.43 | 1.28 |
| 74 | 3.16 | F 35% | 0.86 | 1.13 | 0.86 | 0.95 |
| 75 | 3.17 | F 26% | 0.96 | 0.88 | 1.94 | 1.26 |
| 76 | 3.20 | F 35% | 0.38 | 0.29 | 1.52 | 0.73 |
| 77 | 3.26 | F 28% | 1.13 | 0.92 | 2.06 | 1.37 |
| 78 | 3.30 | F 39% | 0.64 | 0.88 | 1.87 | 1.13 |
| 79 | 3.31 | F 53% | −0.34 | 0.85 | 1.58 | 0.70 |
| 80 | 3.34 | F 26% | 1.23 | 0.80 | 1.13 | 1.05 |
| 81 | 3.39 | F 41% | 1.02 | 1.19 | 1.66 | 1.29 |
| 82 | 3.40 | F 34% | 1.02 | 0.58 | 1.26 | 0.95 |
| 83 | 3.44 | K 36% | 0.45 | 0.99 | 1.28 | 0.91 |
| 84 | 3.50 | F 25% | 0.93 | 0.96 | 1.07 | 0.99 |
| 85 | 3.53 | F 51% | 0.84 | 1.09 | 1.62 | 1.18 |
| 86 | 3.60 | F 41% | 1.38 | 1.00 | 1.39 | 1.25 |
| 87 | 3.68 | F 40% | 0.95 | 1.52 | 1.47 | 1.31 |
| 88 | 3.72 | F 57% | 2.19 | 1.52 | 1.93 | 1.88 |
| 89 | 3.79 | F 60% | 2.46 | 1.71 | 1.66 | 1.94 |
| 90 | 3.83 | F 58% | 1.61 | 0.89 | 0.87 | 1.13 |
| 91 | 3.85 | F 42% | 1.49 | 1.00 | 1.61 | 1.37 |
| 92 | 3.86 | F 56% | 2.31 | 1.33 | 2.20 | 1.95 |
| 93 | 3.91 | F 37% | 0.76 | 1.04 | 1.00 | 0.93 |
| 94 | 4.02 | F 59% | 0.45 | 0.82 | 1.07 | 0.78 |
| 95 | 4.06 | F 51% | 0.97 | 0.94 | 1.50 | 1.14 |
| 96 | 4.09 | F 38% | 0.84 | 1.05 | 1.19 | 1.03 |
| 97 | 4.11 | F 45% | 0.68 | 0.75 | 1.08 | 0.83 |
| 98 | 4.17 | F 41% | 0.47 | 1.04 | 1.04 | 0.85 |
| 99 | 4.23 | F 60% | 1.14 | 0.34 | 1.87 | 1.11 |
| 100 | 4.29 | F 49% | 0.38 | 0.88 | 1.35 | 0.87 |
| 101 | 4.32 | F 58% | 0.68 | 0.75 | 1.39 | 0.94 |
| 102 | 4.32 | F 55% | 1.44 | 0.99 | 1.40 | 1.28 |
| 103 | 4.39 | F 60% | 1.57 | 1.21 | 1.64 | 1.47 |
| 104 | 4.43 | F 63% | 0.73 | 0.96 | 1.81 | 1.17 |
| 105 | 4.53 | F 55% | 0.30 | 0.22 | 1.44 | 0.65 |
| 106 | 4.56 | F 47% | 0.97 | 0.67 | 1.22 | 0.95 |
| 107 | 4.57 | F 42% | 0.97 | 0.67 | 1.22 | 0.95 |
| 108 | 4.68 | Au 31% | 1.06 | 0.78 | 1.13 | 0.99 |
| 109 | 4.74 | F 67% | 1.18 | 1.59 | 1.13 | 1.30 |
| 110 | 4.78 | F 68% | 0.68 | 1.00 | 0.80 | 0.83 |
| 111 | 4.86 | F 68% | 0.95 | 0.50 | 0.52 | 0.65 |
| 112 | 4.89 | F 55% | 0.63 | 0.89 | 1.02 | 0.85 |
| 113 | 4.96 | F 53% | 1.20 | 0.78 | 0.67 | 0.88 |
| 114 | 5.01 | F 49% | 0.94 | 0.86 | 0.77 | 0.86 |
| 115 | 5.06 | Au 40% | 1.71 | 0.76 | 0.75 | 1.07 |
| 116 | 5.07 | F 60% | 1.71 | 0.91 | 0.86 | 1.16 |
| 117 | 5.11 | F 56% | 1.17 | 0.97 | 0.83 | 0.99 |
| 118 | 5.16 | F 62% | 1.17 | 0.90 | 0.96 | 1.01 |
| 119 | 5.23 | F 51% | 0.95 | 0.77 | 0.56 | 0.76 |
| 120 | 5.28 | F 37% | 1.00 | 0.87 | 0.97 | 0.95 |
| 121 | 5.35 | F 62% | 0.37 | 0.81 | 1.07 | 0.75 |
| 122 | 5.37 | F 52% | 0.74 | 0.88 | 1.25 | 0.96 |
| 123 | 5.42 | F 53% | 0.88 | 0.53 | 0.95 | 0.79 |
| 124 | 5.45 | F 77% | 1.08 | 0.49 | 0.98 | 0.85 |
| 125 | 5.51 | F 79% | 0.98 | 0.85 | 0.98 | 0.93 |
| 126 | 5.57 | F 84% | 1.45 | 0.99 | 1.22 | 1.22 |
| 127 | 5.59 | F 79% | 0.31 | 0.81 | 0.61 | 0.57 |
| 128 | 5.74 | F 79% | 1.27 | 1.57 | 0.84 | 1.23 |
| 129 | 5.81 | F 80% | 1.74 | 1.37 | 1.18 | 1.43 |
| 130 | 5.87 | F 75% | 1.22 | 1.76 | 1.06 | 1.35 |
| 131 | 5.91 | F 81% | 1.18 | 2.76 | 1.19 | 1.71 |
| 132 | 5.93 | F 86% | 0.44 | 0.98 | 0.76 | 0.72 |
| 133 | 6.05 | F 82% | 0.82 | 0.81 | 1.02 | 0.88 |
| 134 | 6.09 | F 79% | 0.72 | 0.82 | 1.08 | 0.87 |
| 135 | 6.15 | F 82% | 1.11 | 0.70 | 0.94 | 0.92 |
| 136 | 6.22 | F 88% | 0.17 | 1.03 | 1.05 | 0.75 |
| 137 | 6.30 | F 86% | 0.69 | 0.95 | 0.98 | 0.87 |
| 138 | 6.32 | F 82% | 0.54 | 0.47 | 1.27 | 0.76 |
| 139 | 6.44 | F 90% | −0.07 | 0.68 | 1.40 | 0.67 |
| 140 | 6.47 | F 87% | 0.84 | 0.90 | 1.05 | 0.93 |
| 141 | 6.56 | F 80% | 1.42 | 1.64 | 0.89 | 1.31 |
| 142 | 6.71 | F 81% | 0.81 | 0.98 | 1.03 | 0.94 |
| 143 | 6.74 | F 81% | 1.20 | 0.73 | 0.87 | 0.93 |
| 144 | 6.76 | F 84% | 1.80 | 1.07 | 0.62 | 1.16 |
| 145 | 6.82 | F 86% | 0.97 | 0.85 | 0.57 | 0.80 |
| 146 | 6.92 | F 85% | 1.06 | 0.76 | 0.94 | 0.92 |
| 147 | 7.05 | F 79% | 1.15 | 0.88 | 1.34 | 1.12 |
| 148 | 7.10 | F 87% | 0.76 | 0.41 | 0.93 | 0.70 |
| 149 | 7.22 | F 89% | 0.91 | 0.85 | 0.61 | 0.79 |
| 150 | 7.30 | F 88% | 1.53 | 1.42 | 0.77 | 1.24 |
| 151 | 7.36 | F 90% | 1.65 | 1.17 | 0.47 | 1.10 |
| 152 | 7.48 | F 87% | 0.67 | 1.34 | 0.27 | 0.76 |
| 153 | 7.56 | F 86% | 0.93 | 1.25 | 1.42 | 1.20 |
| 154 | 7.60 | F 88% | 0.96 | 0.89 | 0.45 | 0.77 |
| 155 | 7.68 | F 86% | 0.27 | 0.43 | 0.78 | 0.49 |
| 156 | 7.74 | F 85% | 1.38 | 0.82 | 1.10 | 1.10 |
| 157 | 7.79 | F 88% | 1.24 | 0.43 | 0.60 | 0.76 |
| 158 | 7.95 | F 89% | 1.71 | 0.58 | 0.79 | 1.03 |
| 159 | 8.01 | F 87% | 1.02 | 1.05 | 1.05 | 1.04 |
| 160 | 8.13 | F 87% | 1.68 | 0.62 | 1.04 | 1.11 |
| 161 | 8.39 | F 88% | −0.02 | 0.53 | 0.88 | 0.47 |
| 162 | 8.53 | F 89% | 1.21 | 0.37 | 0.39 | 0.66 |
| 163 | 8.75 | F 92% | 0.61 | 1.16 | 0.86 | 0.88 |
| 164 | 8.80 | F 98% | 0.01 | 0.04 | 0.05 | 0.03 |
| 165 | 9.21 | F 94% | −1.37 | 0.92 | 0.11 | −0.11 |
| 166 | 9.43 | F 98% | 0.86 | 0.42 | 1.20 | 0.83 |
| 167 | 9.64 | F 98% | 0.52 | 0.75 | 0.75 | 0.67 |
| 168 | 9.71 | F 97% | 0.38 | 0.70 | 0.76 | 0.61 |
| 169 | 9.79 | F 93% | 1.05 | 0.64 | 1.29 | 0.99 |
| 170 | 9.84 | F 96% | 0.27 | 0.77 | 0.61 | 0.55 |
| 171 | 9.93 | F 94% | 0.46 | 0.70 | 0.65 | 0.60 |
| 172 | 10.08 | F 93% | 0.59 | 0.86 | 0.68 | 0.71 |
| 173 | 10.28 | F 93% | 0.72 | 0.70 | 1.02 | 0.81 |
| 174 | 10.54 | F 94% | 0.23 | 1.74 | 0.47 | 0.81 |
| 175 | 10.66 | F 91% | 0.53 | 0.31 | 0.60 | 0.48 |
| 176 | 10.77 | F 93% | 0.60 | 0.31 | 0.55 | 0.48 |
| 177 | 10.90 | F 92% | 0.24 | 0.45 | 0.29 | 0.33 |
| 178 | 10.95 | F 92% | 0.19 | 0.79 | 0.51 | 0.50 |
| 179 | 11.26 | F 90% | 0.10 | 0.09 | 0.22 | 0.14 |
| 180 | 11.36 | F 91% | −0.02 | 0.29 | 0.54 | 0.27 |
| 181 | 11.53 | F 91% | 0.03 | 0.34 | 0.51 | 0.29 |
| 182 | 11.69 | F 92% | 0.06 | 0.36 | 0.65 | 0.36 |
| 183 | 11.76 | F 93% | 0.09 | 0.69 | 0.52 | 0.43 |
| 184 | 11.94 | F 93% | 0.21 | 0.69 | 0.55 | 0.48 |
| 185 | 12.09 | F 90% | 0.14 | 0.28 | 0.50 | 0.31 |
| 186 | 12.45 | F 88% | 0.23 | 0.10 | 0.46 | 0.26 |
| 187 | 12.55 | F 88% | 0.74 | 0.45 | 0.74 | 0.64 |
| 188 | 12.97 | F 90% | 0.13 | 0.53 | 0.59 | 0.42 |
| 189 | 13.18 | F 88% | 0.50 | 0.45 | 0.76 | 0.57 |
| 190 | 13.99 | F 98% | 0.15 | 0.34 | 0.33 | 0.27 |
| 191 | 14.15 | F 93% | −0.02 | 0.61 | 0.43 | 0.34 |
| 192 | 14.31 | F 99% | 0.28 | 0.26 | 0.57 | 0.37 |

Over the whole mesh, with the branches numbered by frequency at each wave vector:

| Branch | Range (THz) | Mean γ | Its standard deviation | Heat capacity at 300 K (k) | Mostly |
| --- | --- | --- | --- | --- | --- |
| 1 | 0.11 to 0.59 | 0.36 | 0.99 | 1.000 | Hg 35% |
| 2 | 0.14 to 0.64 | 0.29 | 0.76 | 0.999 | Hg 30% |
| 3 | 0.27 to 0.71 | 0.46 | 1.04 | 0.999 | Hg 33% |
| 4 | 0.48 to 0.78 | 0.41 | 1.21 | 0.999 | Hg 30% |
| 5 | 0.55 to 0.83 | 0.60 | 0.62 | 0.999 | Hg 28% |
| 6 | 0.61 to 0.87 | 0.75 | 0.85 | 0.999 | Tl 27% |
| 7 | 0.76 to 0.89 | 1.01 | 0.80 | 0.999 | Tl 30% |
| 8 | 0.79 to 0.93 | 0.87 | 0.75 | 0.998 | Tl 30% |
| 9 | 0.86 to 0.98 | 0.59 | 0.51 | 0.998 | Tl 30% |
| 10 | 0.90 to 1.01 | 0.46 | 0.49 | 0.998 | Tl 30% |
| 11 | 0.94 to 1.04 | 0.47 | 0.59 | 0.998 | Tl 31% |
| 12 | 0.97 to 1.07 | 0.40 | 0.48 | 0.998 | Tl 31% |
| 13 | 1.01 to 1.09 | 0.58 | 0.41 | 0.998 | Tl 32% |
| 14 | 1.04 to 1.12 | 0.56 | 0.44 | 0.997 | Tl 30% |
| 15 | 1.05 to 1.15 | 0.71 | 0.38 | 0.997 | Tl 29% |
| 16 | 1.12 to 1.19 | 0.54 | 0.40 | 0.997 | Tl 28% |
| 17 | 1.16 to 1.21 | 0.52 | 0.35 | 0.997 | Tl 28% |
| 18 | 1.19 to 1.25 | 0.67 | 0.34 | 0.997 | Tl 27% |
| 19 | 1.22 to 1.28 | 0.73 | 0.35 | 0.997 | Tl 28% |
| 20 | 1.24 to 1.30 | 0.62 | 0.33 | 0.997 | Tl 26% |
| 21 | 1.28 to 1.35 | 0.74 | 0.30 | 0.996 | Hg 28% |
| 22 | 1.30 to 1.39 | 0.76 | 0.30 | 0.996 | Hg 27% |
| 23 | 1.34 to 1.41 | 0.79 | 0.27 | 0.996 | Hg 26% |
| 24 | 1.37 to 1.44 | 0.86 | 0.30 | 0.996 | Hg 25% |
| 25 | 1.40 to 1.46 | 0.81 | 0.30 | 0.996 | Hg 27% |
| 26 | 1.43 to 1.48 | 0.86 | 0.24 | 0.995 | Hg 27% |
| 27 | 1.46 to 1.54 | 0.80 | 0.24 | 0.995 | Hg 24% |
| 28 | 1.49 to 1.56 | 0.79 | 0.25 | 0.995 | Hg 26% |
| 29 | 1.51 to 1.57 | 0.82 | 0.23 | 0.995 | Hg 23% |
| 30 | 1.55 to 1.61 | 0.89 | 0.27 | 0.995 | Hg 24% |
| 31 | 1.57 to 1.64 | 0.83 | 0.23 | 0.995 | Hg 24% |
| 32 | 1.60 to 1.67 | 0.84 | 0.25 | 0.994 | Hg 24% |
| 33 | 1.63 to 1.69 | 0.83 | 0.25 | 0.994 | Hg 22% |
| 34 | 1.67 to 1.73 | 0.80 | 0.26 | 0.994 | Hg 23% |
| 35 | 1.71 to 1.76 | 0.74 | 0.25 | 0.994 | Hg 22% |
| 36 | 1.74 to 1.80 | 0.79 | 0.24 | 0.993 | Hg 21% |
| 37 | 1.76 to 1.82 | 0.78 | 0.22 | 0.993 | Hg 21% |
| 38 | 1.79 to 1.85 | 0.92 | 0.25 | 0.993 | Hg 23% |
| 39 | 1.83 to 1.88 | 0.91 | 0.21 | 0.993 | Hg 23% |
| 40 | 1.86 to 1.91 | 0.98 | 0.22 | 0.992 | Hg 21% |
| 41 | 1.89 to 1.94 | 0.98 | 0.25 | 0.992 | Hg 22% |
| 42 | 1.91 to 1.98 | 0.98 | 0.21 | 0.992 | Hg 23% |
| 43 | 1.94 to 2.01 | 1.02 | 0.24 | 0.992 | Hg 23% |
| 44 | 1.97 to 2.05 | 0.98 | 0.24 | 0.991 | Au 23% |
| 45 | 1.99 to 2.08 | 0.99 | 0.24 | 0.991 | Hg 23% |
| 46 | 2.02 to 2.10 | 0.99 | 0.24 | 0.991 | Hg 25% |
| 47 | 2.06 to 2.14 | 1.01 | 0.22 | 0.991 | Hg 22% |
| 48 | 2.09 to 2.17 | 1.06 | 0.25 | 0.990 | Hg 22% |
| 49 | 2.14 to 2.19 | 1.16 | 0.22 | 0.990 | Rb 21% |
| 50 | 2.16 to 2.23 | 1.15 | 0.24 | 0.990 | Rb 22% |
| 51 | 2.20 to 2.27 | 1.18 | 0.27 | 0.989 | Rb 23% |
| 52 | 2.23 to 2.29 | 1.34 | 0.21 | 0.989 | Rb 24% |
| 53 | 2.26 to 2.34 | 1.27 | 0.22 | 0.989 | Hg 21% |
| 54 | 2.30 to 2.39 | 1.27 | 0.24 | 0.988 | Rb 21% |
| 55 | 2.33 to 2.41 | 1.31 | 0.26 | 0.988 | Rb 22% |
| 56 | 2.35 to 2.46 | 1.35 | 0.27 | 0.988 | Rb 22% |
| 57 | 2.41 to 2.49 | 1.35 | 0.27 | 0.987 | Rb 25% |
| 58 | 2.44 to 2.54 | 1.52 | 0.25 | 0.987 | Rb 24% |
| 59 | 2.50 to 2.57 | 1.48 | 0.25 | 0.986 | Rb 24% |
| 60 | 2.52 to 2.59 | 1.35 | 0.22 | 0.986 | Rb 23% |
| 61 | 2.56 to 2.64 | 1.30 | 0.21 | 0.986 | Rb 22% |
| 62 | 2.60 to 2.69 | 1.17 | 0.23 | 0.985 | Au 26% |
| 63 | 2.63 to 2.75 | 1.23 | 0.24 | 0.985 | Rb 27% |
| 64 | 2.68 to 2.78 | 1.35 | 0.23 | 0.984 | Rb 30% |
| 65 | 2.72 to 2.82 | 1.15 | 0.25 | 0.984 | F 25% |
| 66 | 2.78 to 2.88 | 1.01 | 0.20 | 0.983 | F 30% |
| 67 | 2.82 to 2.93 | 1.08 | 0.23 | 0.983 | F 28% |
| 68 | 2.85 to 2.96 | 1.08 | 0.20 | 0.982 | F 28% |
| 69 | 2.91 to 3.00 | 1.02 | 0.27 | 0.982 | F 31% |
| 70 | 2.95 to 3.04 | 1.17 | 0.17 | 0.981 | F 31% |
| 71 | 2.99 to 3.09 | 1.21 | 0.21 | 0.981 | F 34% |
| 72 | 3.04 to 3.12 | 1.36 | 0.17 | 0.980 | F 36% |
| 73 | 3.08 to 3.14 | 1.31 | 0.18 | 0.980 | F 35% |
| 74 | 3.12 to 3.18 | 1.38 | 0.21 | 0.979 | F 39% |
| 75 | 3.15 to 3.21 | 1.24 | 0.18 | 0.979 | F 38% |
| 76 | 3.19 to 3.24 | 1.22 | 0.20 | 0.978 | F 37% |
| 77 | 3.21 to 3.28 | 1.29 | 0.22 | 0.978 | F 40% |
| 78 | 3.25 to 3.30 | 1.25 | 0.24 | 0.977 | F 42% |
| 79 | 3.28 to 3.34 | 1.05 | 0.19 | 0.977 | F 41% |
| 80 | 3.31 to 3.38 | 1.10 | 0.18 | 0.976 | F 35% |
| 81 | 3.34 to 3.44 | 1.17 | 0.18 | 0.976 | F 36% |
| 82 | 3.38 to 3.48 | 1.13 | 0.17 | 0.975 | F 35% |
| 83 | 3.41 to 3.53 | 1.09 | 0.13 | 0.975 | F 33% |
| 84 | 3.47 to 3.57 | 1.17 | 0.15 | 0.974 | F 37% |
| 85 | 3.51 to 3.60 | 1.13 | 0.13 | 0.973 | F 39% |
| 86 | 3.57 to 3.65 | 1.15 | 0.14 | 0.973 | F 41% |
| 87 | 3.59 to 3.70 | 1.23 | 0.13 | 0.972 | F 43% |
| 88 | 3.67 to 3.75 | 1.26 | 0.22 | 0.971 | F 44% |
| 89 | 3.71 to 3.79 | 1.39 | 0.35 | 0.970 | F 48% |
| 90 | 3.75 to 3.82 | 1.37 | 0.28 | 0.970 | F 46% |
| 91 | 3.77 to 3.85 | 1.42 | 0.25 | 0.969 | F 48% |
| 92 | 3.83 to 3.90 | 1.24 | 0.16 | 0.969 | F 48% |
| 93 | 3.90 to 3.97 | 1.07 | 0.14 | 0.968 | F 49% |
| 94 | 3.96 to 4.03 | 1.28 | 0.33 | 0.967 | F 53% |
| 95 | 4.01 to 4.07 | 1.28 | 0.30 | 0.966 | F 53% |
| 96 | 4.04 to 4.11 | 1.15 | 0.24 | 0.965 | F 50% |
| 97 | 4.09 to 4.15 | 1.10 | 0.20 | 0.965 | F 49% |
| 98 | 4.13 to 4.24 | 1.03 | 0.14 | 0.964 | F 50% |
| 99 | 4.16 to 4.27 | 1.07 | 0.18 | 0.963 | F 49% |
| 100 | 4.22 to 4.32 | 1.28 | 0.19 | 0.962 | F 50% |
| 101 | 4.26 to 4.38 | 1.40 | 0.22 | 0.961 | F 52% |
| 102 | 4.33 to 4.43 | 1.11 | 0.21 | 0.960 | F 50% |
| 103 | 4.37 to 4.46 | 1.13 | 0.18 | 0.960 | F 55% |
| 104 | 4.41 to 4.50 | 1.02 | 0.18 | 0.959 | F 55% |
| 105 | 4.47 to 4.54 | 0.94 | 0.13 | 0.958 | F 48% |
| 106 | 4.53 to 4.58 | 0.91 | 0.12 | 0.957 | F 52% |
| 107 | 4.57 to 4.62 | 0.85 | 0.11 | 0.956 | F 58% |
| 108 | 4.62 to 4.69 | 0.99 | 0.08 | 0.955 | F 40% |
| 109 | 4.66 to 4.75 | 1.02 | 0.11 | 0.954 | F 56% |
| 110 | 4.70 to 4.80 | 1.03 | 0.14 | 0.953 | F 57% |
| 111 | 4.79 to 4.88 | 0.98 | 0.09 | 0.952 | F 56% |
| 112 | 4.87 to 4.93 | 0.94 | 0.13 | 0.950 | F 50% |
| 113 | 4.93 to 4.99 | 0.88 | 0.17 | 0.949 | F 55% |
| 114 | 4.97 to 5.03 | 0.86 | 0.13 | 0.948 | F 60% |
| 115 | 5.02 to 5.07 | 0.94 | 0.15 | 0.947 | F 59% |
| 116 | 5.05 to 5.14 | 0.94 | 0.19 | 0.947 | F 58% |
| 117 | 5.08 to 5.17 | 0.93 | 0.12 | 0.946 | F 56% |
| 118 | 5.15 to 5.23 | 0.97 | 0.13 | 0.945 | F 48% |
| 119 | 5.21 to 5.26 | 0.84 | 0.15 | 0.944 | F 47% |
| 120 | 5.25 to 5.32 | 0.89 | 0.10 | 0.943 | F 52% |
| 121 | 5.28 to 5.37 | 0.86 | 0.09 | 0.941 | F 51% |
| 122 | 5.35 to 5.42 | 0.89 | 0.11 | 0.940 | F 56% |
| 123 | 5.40 to 5.45 | 1.02 | 0.14 | 0.939 | F 64% |
| 124 | 5.44 to 5.50 | 0.90 | 0.13 | 0.939 | F 76% |
| 125 | 5.49 to 5.55 | 0.90 | 0.16 | 0.938 | F 80% |
| 126 | 5.54 to 5.62 | 1.04 | 0.10 | 0.936 | F 82% |
| 127 | 5.58 to 5.67 | 0.95 | 0.16 | 0.935 | F 83% |
| 128 | 5.68 to 5.77 | 0.79 | 0.29 | 0.933 | F 83% |
| 129 | 5.73 to 5.81 | 1.09 | 0.18 | 0.932 | F 81% |
| 130 | 5.79 to 5.87 | 1.10 | 0.26 | 0.931 | F 80% |
| 131 | 5.87 to 5.95 | 1.13 | 0.19 | 0.929 | F 80% |
| 132 | 5.93 to 6.03 | 1.10 | 0.13 | 0.927 | F 79% |
| 133 | 6.02 to 6.11 | 0.90 | 0.08 | 0.925 | F 83% |
| 134 | 6.09 to 6.17 | 1.02 | 0.11 | 0.923 | F 83% |
| 135 | 6.13 to 6.22 | 1.01 | 0.10 | 0.922 | F 83% |
| 136 | 6.20 to 6.34 | 0.98 | 0.11 | 0.920 | F 85% |
| 137 | 6.27 to 6.37 | 0.99 | 0.12 | 0.919 | F 86% |
| 138 | 6.32 to 6.42 | 0.85 | 0.16 | 0.918 | F 86% |
| 139 | 6.38 to 6.48 | 0.90 | 0.16 | 0.916 | F 86% |
| 140 | 6.44 to 6.56 | 0.91 | 0.10 | 0.914 | F 86% |
| 141 | 6.52 to 6.61 | 0.96 | 0.16 | 0.913 | F 85% |
| 142 | 6.61 to 6.72 | 0.93 | 0.18 | 0.911 | F 82% |
| 143 | 6.68 to 6.80 | 0.92 | 0.08 | 0.909 | F 86% |
| 144 | 6.76 to 6.84 | 0.91 | 0.14 | 0.907 | F 86% |
| 145 | 6.82 to 6.89 | 0.95 | 0.13 | 0.905 | F 86% |
| 146 | 6.88 to 6.97 | 0.85 | 0.21 | 0.904 | F 86% |
| 147 | 6.98 to 7.06 | 0.88 | 0.14 | 0.901 | F 84% |
| 148 | 7.08 to 7.15 | 0.94 | 0.14 | 0.899 | F 83% |
| 149 | 7.14 to 7.22 | 0.98 | 0.12 | 0.897 | F 83% |
| 150 | 7.26 to 7.33 | 1.16 | 0.08 | 0.894 | F 87% |
| 151 | 7.32 to 7.44 | 0.94 | 0.15 | 0.891 | F 86% |
| 152 | 7.44 to 7.53 | 0.81 | 0.11 | 0.889 | F 89% |
| 153 | 7.53 to 7.57 | 1.00 | 0.16 | 0.887 | F 88% |
| 154 | 7.57 to 7.62 | 1.04 | 0.17 | 0.886 | F 87% |
| 155 | 7.66 to 7.72 | 0.52 | 0.09 | 0.883 | F 83% |
| 156 | 7.73 to 7.89 | 1.23 | 0.10 | 0.880 | F 87% |
| 157 | 7.78 to 7.94 | 0.82 | 0.06 | 0.878 | F 87% |
| 158 | 7.93 to 8.04 | 1.12 | 0.09 | 0.874 | F 88% |
| 159 | 8.01 to 8.14 | 0.94 | 0.07 | 0.872 | F 88% |
| 160 | 8.13 to 8.19 | 1.10 | 0.03 | 0.869 | F 85% |
| 161 | 8.36 to 8.40 | 0.51 | 0.04 | 0.863 | F 88% |
| 162 | 8.52 to 8.57 | 0.71 | 0.03 | 0.858 | F 88% |
| 163 | 8.75 to 8.99 | 0.87 | 0.03 | 0.848 | F 92% |
| 164 | 8.79 to 9.16 | 0.20 | 0.12 | 0.844 | F 97% |
| 165 | 9.21 to 9.25 | −0.10 | 0.02 | 0.837 | F 94% |
| 166 | 9.39 to 9.48 | 0.87 | 0.04 | 0.830 | F 98% |
| 167 | 9.51 to 9.64 | 0.60 | 0.07 | 0.826 | F 97% |
| 168 | 9.62 to 9.78 | 0.56 | 0.12 | 0.821 | F 95% |
| 169 | 9.69 to 9.81 | 0.53 | 0.20 | 0.819 | F 94% |
| 170 | 9.81 to 9.96 | 0.90 | 0.16 | 0.815 | F 94% |
| 171 | 9.88 to 10.08 | 0.63 | 0.06 | 0.812 | F 95% |
| 172 | 10.08 to 10.20 | 0.68 | 0.07 | 0.807 | F 94% |
| 173 | 10.28 to 10.37 | 0.80 | 0.05 | 0.801 | F 93% |
| 174 | 10.51 to 10.63 | 0.76 | 0.04 | 0.792 | F 94% |
| 175 | 10.66 to 10.71 | 0.51 | 0.05 | 0.789 | F 92% |
| 176 | 10.70 to 10.84 | 0.47 | 0.05 | 0.786 | F 93% |
| 177 | 10.83 to 10.96 | 0.45 | 0.07 | 0.781 | F 93% |
| 178 | 10.90 to 11.00 | 0.46 | 0.07 | 0.779 | F 92% |
| 179 | 11.01 to 11.25 | 0.45 | 0.09 | 0.774 | F 91% |
| 180 | 11.32 to 11.45 | 0.14 | 0.10 | 0.765 | F 90% |
| 181 | 11.39 to 11.55 | 0.18 | 0.06 | 0.761 | F 91% |
| 182 | 11.55 to 11.69 | 0.34 | 0.06 | 0.755 | F 92% |
| 183 | 11.68 to 11.81 | 0.36 | 0.04 | 0.752 | F 91% |
| 184 | 11.85 to 11.99 | 0.47 | 0.03 | 0.745 | F 93% |
| 185 | 11.93 to 12.08 | 0.46 | 0.04 | 0.742 | F 92% |
| 186 | 12.23 to 12.46 | 0.23 | 0.05 | 0.729 | F 89% |
| 187 | 12.52 to 12.71 | 0.55 | 0.11 | 0.721 | F 90% |
| 188 | 12.72 to 12.96 | 0.45 | 0.08 | 0.712 | F 89% |
| 189 | 13.05 to 13.18 | 0.56 | 0.02 | 0.702 | F 88% |
| 190 | 13.87 to 13.99 | 0.32 | 0.02 | 0.672 | F 94% |
| 191 | 14.05 to 14.14 | 0.30 | 0.02 | 0.666 | F 97% |
| 192 | 14.31 to 14.32 | 0.37 | 0.00 | 0.658 | F 99% |

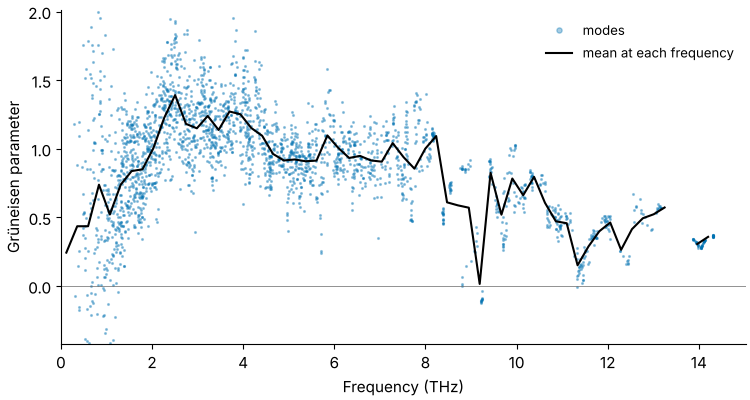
The volume Grüneisen parameters of 2,500 modes of S57 picked at random from the mesh, of which 27 lie outside the plot. A positive one softens as the crystal swells. Modes with a negative one hold 2.2% of the heat capacity at 300 K.

#### Expansion to first order

Warming at a fixed cell builds up a thermal pressure, positive in compression, whose slope with temperature is Σ c·γᵢ/V over the modes, where c is a mode's heat capacity. Letting the cell yield turns that into α = S·Σ c·γ/V. At 300 K, Cv = 2.7965 k per atom and V = 19.210 Å³ per atom, so Cv/V = 2.0099 MPa/K.

| Direction | γ, weighted by heat capacity | Thermal pressure's slope (MPa/K) | α (10⁻⁶/K) |
| --- | --- | --- | --- |
| xx | 0.779 | 1.565 | 12.30 |
| yy | 0.941 | 1.891 | 24.24 |
| zz | 1.031 | 2.073 | 29.09 |
| yz | 0.144 | 0.289 | 33.63 |
| xz | 0.102 | 0.206 | 6.17 |
| xy | 0.086 | 0.174 | 13.76 |

The first three add up to a volume coefficient of 65.6×10⁻⁶/K, and the shears are engineering strains. The tensor's principal values are 7.1, 13.4, 45.1×10⁻⁶/K. Zero-point motion alone swells the static cell by 0.75% in volume. The heat capacity at constant pressure adds T·V·α·C·α, which is 0.0579 k per atom at 300 K.

| T (K) | γ = αBV/Cv | α along a (10⁻⁶/K) | along b | along c | α volume | Volume over the static one (%) | Cp (J/(K mol of atoms)) |
| --- | --- | --- | --- | --- | --- | --- | --- |
| 30 | 0.734 | −2.07 | 9.13 | 11.31 | 13.62 | 0.760 | 5.540 |
| 40 | 0.798 | −0.88 | 11.62 | 15.60 | 20.69 | 0.777 | 7.742 |
| 50 | 0.835 | 0.64 | 13.63 | 19.22 | 27.08 | 0.801 | 9.697 |
| 75 | 0.870 | 4.29 | 17.34 | 25.67 | 39.54 | 0.886 | 13.606 |
| 100 | 0.874 | 6.96 | 19.81 | 29.63 | 47.83 | 0.996 | 16.412 |
| 125 | 0.870 | 8.72 | 21.49 | 32.19 | 53.36 | 1.123 | 18.439 |
| 150 | 0.864 | 9.89 | 22.66 | 33.93 | 57.14 | 1.261 | 19.921 |
| 200 | 0.853 | 11.22 | 24.09 | 36.02 | 61.69 | 1.559 | 21.851 |
| 250 | 0.846 | 11.90 | 24.88 | 37.17 | 64.17 | 1.875 | 22.997 |
| 300 | 0.842 | 12.29 | 25.36 | 37.85 | 65.63 | 2.199 | 23.733 |
| 350 | 0.839 | 12.53 | 25.66 | 38.29 | 66.57 | 2.530 | 24.242 |
| 400 | 0.837 | 12.69 | 25.86 | 38.58 | 67.19 | 2.864 | 24.617 |
| 450 | 0.836 | 12.80 | 26.01 | 38.79 | 67.63 | 3.202 | 24.909 |
| 500 | 0.834 | 12.88 | 26.11 | 38.94 | 67.95 | 3.541 | 25.147 |
| 600 | 0.833 | 12.99 | 26.25 | 39.14 | 68.38 | 4.222 | 25.524 |
| 700 | 0.832 | 13.05 | 26.34 | 39.27 | 68.63 | 4.908 | 25.825 |

Under 30 K the mesh is too coarse for the few modes that count. By 800 K the strain from warming has passed 1.7% in the mean or 3% in one direction, and a theory of first order gives no value.

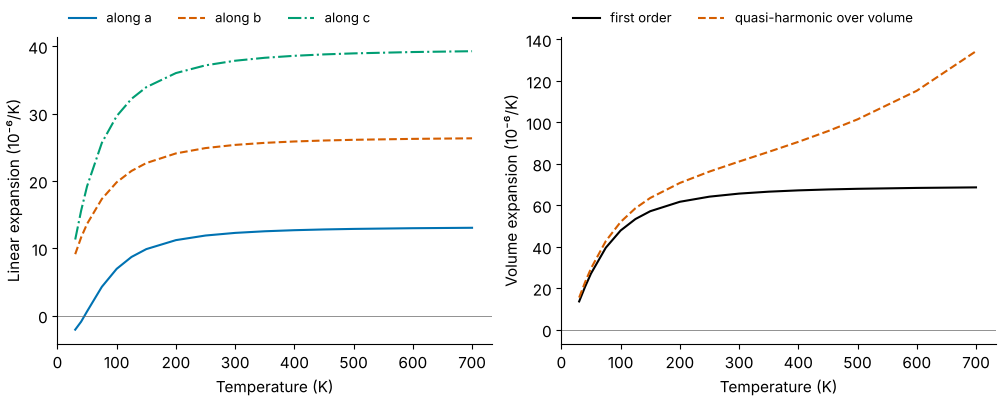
The coefficients of thermal expansion of S57, along the conventional cell's axes to first order (left) and of its volume (right). The first-order curves end before the strain from warming passes 1.7% in the mean or 3% in one direction. The quasi-harmonic curve ends where its least free energy leaves the volumes in the fit, or at 1,000 K.

#### The quasi-harmonic approximation over volume

At each of these volumes the cell's shape and the atoms were relaxed in the static potential, and the phonons were calculated again. Energies are in meV per atom, the static one being measured from the static minimum.

| Change (%) | Volume (Å³/atom) | Static energy | Static pressure (GPa) | Lowest mode (THz) | Mean (THz) | Phonons' free energy at 0 K | 300 K | 600 K | 900 K | In the fit |
| --- | --- | --- | --- | --- | --- | --- | --- | --- | --- | --- |
| −3.5 | 18.537 | 2.01 | 0.965 | 0.11 | 5.042 | 31.28 | −34.33 | −180.67 | −366.62 | yes |
| −2.0 | 18.826 | 0.65 | 0.547 | 0.11 | 4.989 | 30.95 | −35.10 | −182.14 | −368.79 | yes |
| −1.0 | 19.018 | 0.16 | 0.269 | 0.11 | 4.950 | 30.70 | −35.83 | −183.52 | −370.86 | yes |
| 0.0 | 19.210 | 0.00 | 0.000 | 0.11 | 4.912 | 30.47 | −36.51 | −184.83 | −372.80 | yes |
| 1.0 | 19.402 | 0.15 | −0.246 | 0.12 | 4.877 | 30.25 | −37.13 | −186.02 | −374.57 | yes |
| 2.0 | 19.594 | 0.58 | −0.472 | 0.12 | 4.842 | 30.04 | −37.78 | −187.27 | −376.43 | yes |
| 3.5 | 19.882 | 1.70 | −0.765 | 0.11 | 4.791 | 29.72 | −38.92 | −189.49 | −379.74 | yes |
| 5.0 | 20.170 | 3.31 | −1.019 | 0.11 | 4.748 | 29.45 | −39.90 | −191.40 | −382.58 | yes |
| 7.0 | 20.554 | 5.98 | −1.203 | 0.12 | 4.714 | 29.25 | −40.95 | −193.44 | −385.64 | yes |
| 9.5 | 21.035 | 9.50 | −1.210 | 0.11 | 4.704 | 29.18 | −41.07 | −193.68 | −385.99 | no |

Modes that are imaginary or under 0.1 THz are left out of the sums, and take their entropy with them. So the fit uses the longest run of volumes round the static one in which a real lowest mode keeps a third of its frequency, the share that is left out changes by under 0.05%, the cell relaxed, and the results lie on smooth curves.

The static energy is fitted by a third-order Birch–Murnaghan curve, which gives the calculated pressures within 0.07 GPa, and the phonons' free energy by a parabola, which misses it at 300 K by at most 0.132 meV per atom. Their sum F is least at the equilibrium volume. There B = V·∂²F/∂V², α = (∂s/∂V)/B with s the entropy, and Cp = Cv + T·V·B·α².

| T (K) | Volume (Å³/atom) | B (GPa) | α volume (10⁻⁶/K) | The same to first order | Cp (J/(K mol of atoms)) |
| --- | --- | --- | --- | --- | --- |
| 0 | 19.3417 | 24.7 | 0.0 | 0.0 | 0.000 |
| 50 | 19.3538 | 24.3 | 29.5 | 27.1 | 9.764 |
| 75 | 19.3715 | 23.9 | 42.7 | 39.5 | 13.676 |
| 100 | 19.3947 | 23.6 | 52.0 | 47.8 | 16.475 |
| 125 | 19.4214 | 23.2 | 58.6 | 53.4 | 18.492 |
| 150 | 19.4512 | 22.8 | 63.5 | 57.1 | 19.964 |
| 200 | 19.5167 | 22.0 | 70.8 | 61.7 | 21.883 |
| 250 | 19.5888 | 21.2 | 76.3 | 64.2 | 23.026 |
| 300 | 19.6660 | 20.4 | 81.1 | 65.6 | 23.771 |
| 350 | 19.7482 | 19.5 | 85.8 | 66.6 | 24.302 |
| 400 | 19.8354 | 18.6 | 90.6 | 67.2 | 24.712 |
| 450 | 19.9282 | 17.7 | 95.8 | 67.6 | 25.056 |
| 500 | 20.0265 | 16.8 | 101.5 | 68.0 | 25.364 |
| 600 | 20.2439 | 14.9 | 115.2 | 68.4 | 25.958 |
| 700 | 20.4970 | 12.9 | 134.3 | 68.6 | 26.629 |

By 800 K the least free energy has left the volumes in the fit, and no value is given.

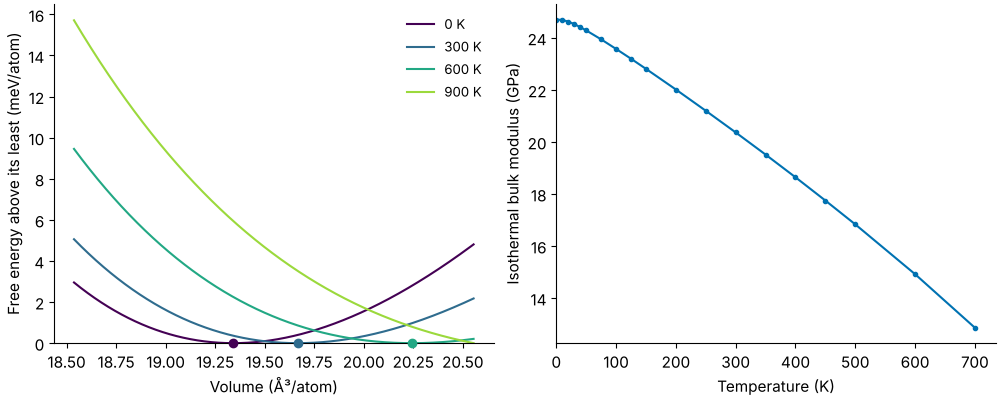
The fitted quasi-harmonic free energy of S57 against volume, each curve measured from its own lowest value, with a dot on each minimum that lies inside the range (left). The bulk modulus is the curvature at the minimum (right).

#### Error bars

The first-order calculation was repeated with a supercell of 960 atoms, a mesh of 8×4×4 and strains of ±1.0%. Its lowest mode is 0.13 THz. At 300 K the two runs give the following.

| Run | α along a (10⁻⁶/K) | along b | along c | α volume | γ = αBV/Cv | Static B (GPa) | Cp (J/(K mol of atoms)) | Entropy (J/(K mol of atoms)) |
| --- | --- | --- | --- | --- | --- | --- | --- | --- |
| Main | 12.29 | 25.36 | 37.85 | 65.63 | 0.84 | 25.78 | 23.73 | 38.50 |
| Repeated | 12.15 | 24.03 | 36.48 | 63.88 | 0.81 | 25.60 | 23.70 | 38.51 |

The fit over volume was repeated without an outer volume.

| Fit | B (GPa) | α volume (10⁻⁶/K) |
| --- | --- | --- |
| All volumes | 20.36 | 81.09 |
| Without the smallest | 21.59 | 77.70 |
| Without the largest | 19.52 | 90.58 |

| Value | Source | Arithmetic | Change |
| --- | --- | --- | --- |
| Volume expansion, first order (10⁻⁶/K) | supercell, mesh and strain | 63.88 − 65.63 | −1.75 |
| Volume expansion, first order (10⁻⁶/K) | the two theories | 81.09 − 65.63 | 15.46 |
| Volume expansion, quasi-harmonic over volume (10⁻⁶/K) | the two theories | 65.63 − 81.09 | −15.46 |
| Volume expansion, quasi-harmonic over volume (10⁻⁶/K) | the fit's range | 90.58 − 81.09 | 9.49 |
| Grüneisen parameter, αBV/Cv | supercell, mesh and strain | 0.81 − 0.84 | −0.03 |
| Grüneisen parameter, αBV/Cv | the two theories | 15.46 × 0.0128, which is BV/Cv in 10⁶ K | 0.20 |
| Cp (J/(K mol of atoms)) | supercell, mesh and strain | 23.70 − 23.73 | −0.03 |
| Cp (J/(K mol of atoms)) | the expansion's bar | 2 × 15.56/65.63 × 0.48, which is Cp − Cv | 0.23 |
| Vibrational entropy (J/(K mol of atoms)) | supercell, mesh and strain | 38.51 − 38.50 | 0.01 |
| Static bulk modulus (GPa) | supercell, mesh and strain | 25.60 − 25.78 | −0.18 |
| Bulk modulus, quasi-harmonic over volume (GPa) | the fit's range | 21.59 − 20.36 | 1.23 |

A value's bar is the root of the sum of the squares of its changes, and at least one in the last place that is printed.

### The polymorph's values

| At 300 K | Value | Error bar | The bar covers |
| --- | --- | --- | --- |
| Volume expansion, first order (10⁻⁶/K) | 65.6 | ±15.6 | supercell, mesh and strain; the two theories |
| Volume expansion, quasi-harmonic over volume (10⁻⁶/K) | 81.1 | ±18.1 | the two theories; the fit's range |
| Grüneisen parameter, αBV/Cv | 0.84 | ±0.20 | supercell, mesh and strain; the two theories |
| Cp (J/(K mol of atoms)) | 23.73 | ±0.23 | supercell, mesh and strain; the expansion's bar |
| Vibrational entropy (J/(K mol of atoms)) | 38.50 | ±0.01 | supercell, mesh and strain |
| Static bulk modulus (GPa) | 25.8 | ±0.2 | supercell, mesh and strain |
| Bulk modulus, quasi-harmonic over volume (GPa) | 20.4 | ±1.2 | the fit's range |
| Cp (J/(g K)) | 0.283 | ±0.003 | supercell, mesh and strain; the expansion's bar |
| Debye temperature of the hot limit, from the mean square frequency (K) | 369 | not calculated | nothing |

The linear expansion of S57 at 300 K, to first order and in 10⁻⁶/K, is:

| Run | Along a | Along b | Along c | Least principal value | Middle | Greatest |
| --- | --- | --- | --- | --- | --- | --- |
| Main | 12.3 | 25.4 | 37.9 | 7.1 | 13.4 | 45.1 |
| Repeated with other settings | 12.2 | 24.0 | 36.5 | 8.7 | 12.7 | 42.4 |

As a test, six supercells were drawn from the harmonic phonons' own distribution of displacements, with zero-point motion. This is the rms force that the harmonic constants miss in them, as a share of the whole, at the first of 100, 300 and 600 K where it passes 40%. The test's supercell is smaller than the phonons', and has harmonic constants of its own. A large share need not shift an element's mean frequency much.

| T (K) | All atoms of S57 | F | K | Rb | Au | Hg | Tl |
| --- | --- | --- | --- | --- | --- | --- | --- |
| 300 | 44% | 44% | 49% | 45% | 42% | 46% | 40% |

No bar covers anharmonicity beyond the quasi-harmonic level or the functional's error. For these phonons DFT's structure of S57 was relaxed afresh in the learned potential, which changed it by 0.9% in volume and up to 0.61 Å in an atom's place. The phonons are those of the result, which can differ from the search's structure too. In S57 44% of the rms force at 300 K isn't harmonic, so its values at that temperature and above are rough. No separate long-range electric term is added to the phonons, so the splitting of longitudinal from transverse optical modes is missing at Γ and rough near it. Values above room temperature assume that the phase survives. The electrons' heat capacity is left out.

The route over volume fits a parabola to the phonons' free energy and entropy. On the same volumes, other polynomials give:

| T (K) | Fit | Volume expansion (10⁻⁶/K) | Bulk modulus (GPa) |
| --- | --- | --- | --- |
| 600 | Parabola, as above | 115.2 | 14.9 |
| 600 | Cubic | 65.8 | 24.7 |
| 600 | Quartic | 60.2 | 27.3 |

So these quasi-harmonic values hang on the fit's order, which no bar covers. The higher orders also follow the noise more, so they don't replace the parabola's.

## Thermal conductivity of the lattice of polymorph S57

The phonons here are calculated in the learned interatomic potential that was used for the structure search.

Phonons carry heat in two ways. Each mode travels as a particle until it is scattered, which gives κ = Σ c·v·v·τ/V from its heat capacity c, group velocity v and lifetime τ. Where branches lie closer together than their widths, heat also passes between them like a wave. That second part, the coherence, comes from the terms of the Green–Kubo formula that join two different branches at one wave vector, each weighted by a Lorentzian of their difference in frequency with the sum of their widths. It is negligible in simple crystals, but its share grows with temperature, and it can dominate in large or soft cells. Both need the modes' widths, and so the cubic part of the energy.

### Polymorph S57

The structure (64 atoms in the primitive cell) is at rest in the potential, and its harmonic constants come from a supercell of 2176 atoms.

#### How anharmonic it is

Six supercells were drawn at each temperature from the harmonic phonons' own distribution of displacements, with zero-point motion and without modes under 0.3 THz. The measure is the rms of the force that the harmonic constants miss, over the rms of the whole force. The test's supercell is smaller than the phonons', and has harmonic constants of its own. Perturbation theory is taken here to be rough where that passes 0.4.

| T (K) | All atoms | F | K | Rb | Au | Hg | Tl |
| --- | --- | --- | --- | --- | --- | --- | --- |
| 100 | 0.250 | 0.247 | 0.318 | 0.315 | 0.237 | 0.273 | 0.213 |
| 300 | 0.436 | 0.436 | 0.486 | 0.449 | 0.424 | 0.455 | 0.404 |
| 600 | 0.684 | 0.694 | 0.746 | 0.678 | 0.625 | 0.733 | 0.630 |

#### Third-order force constants

Each atom of the primitive cell was moved by ±0.03 Å along each axis, together with each atom within 5.74 Å of it, in a supercell of 128 atoms. That took 94,536 supercells. From the force F on a third atom, Φ = −[F(+,+) − F(+,−) − F(−,+) + F(−,−)]/(4h²), where h is the step. The constants were kept for the 55,468 ordered sets of three atoms, the first in the primitive cell, that all lie within that range of one another. They should not depend on the order of the three, and averaging over the orders changed them by 0.92%. They should also sum to zero over any one atom, since moving the whole crystal costs nothing. The cut-off breaks that rule slightly, and restoring it changed them by 0.98%.

#### Widths

A mode decays into two others, or merges with one, at a rate given by the golden rule, and its width is that rate over 2π. The sum runs over a mesh of 72 wave vectors, of which 38 are distinct, with tetrahedra for the conservation of energy. Natural isotopes add a width that doesn't depend on temperature. Widths here are full widths in THz, and a lifetime is τ = 1/(2π × width). These are the optical modes at Γ. The rule fails for a mode that is wider than its frequency, and overstates the isotopes' width in a flat branch. No separate long-range electric term is added to the phonons, so the splitting of longitudinal from transverse optical modes is missing at Γ and rough near it.

| Mode | THz | Width at 100 K | 300 K | 600 K | From isotopes | Lifetime at 300 K (ps) |
| --- | --- | --- | --- | --- | --- | --- |
| 4 | 0.52 | 0.0446 | 0.1402 | 0.2819 | 0.0000 | 1.14 |
| 5 | 0.68 | 0.0185 | 0.0604 | 0.1221 | 0.0000 | 2.63 |
| 6 | 0.70 | 0.0206 | 0.0688 | 0.1395 | 0.0000 | 2.31 |
| 7 | 0.76 | 0.0153 | 0.0504 | 0.1018 | 0.0000 | 3.16 |
| 8 | 0.78 | 0.0292 | 0.0953 | 0.1924 | 0.0000 | 1.67 |
| 9 | 0.90 | 0.0423 | 0.1375 | 0.2772 | 0.0000 | 1.16 |
| 10 | 0.91 | 0.0739 | 0.2350 | 0.4731 | 0.0000 | 0.677 |
| 11 | 0.97 | 0.0324 | 0.1064 | 0.2149 | 0.0001 | 1.50 |
| 12 | 1.01 | 0.0435 | 0.1392 | 0.2805 | 0.0001 | 1.14 |
| 13 | 1.02 | 0.0485 | 0.1581 | 0.3191 | 0.0000 | 1.01 |
| 14 | 1.05 | 0.0329 | 0.1078 | 0.2179 | 0.0001 | 1.48 |
| 15 | 1.11 | 0.0485 | 0.1565 | 0.3157 | 0.0000 | 1.02 |
| 16 | 1.14 | 0.0659 | 0.2089 | 0.4203 | 0.0000 | 0.762 |
| 17 | 1.16 | 0.0577 | 0.1862 | 0.3753 | 0.0000 | 0.855 |
| 18 | 1.19 | 0.0493 | 0.1631 | 0.3297 | 0.0000 | 0.976 |
| 19 | 1.23 | 0.0308 | 0.1040 | 0.2107 | 0.0001 | 1.53 |
| 20 | 1.23 | 0.0352 | 0.1166 | 0.2358 | 0.0001 | 1.36 |
| 21 | 1.30 | 0.0365 | 0.1210 | 0.2449 | 0.0001 | 1.31 |
| 22 | 1.33 | 0.0396 | 0.1290 | 0.2604 | 0.0001 | 1.23 |
| 23 | 1.36 | 0.0498 | 0.1626 | 0.3283 | 0.0001 | 0.978 |
| 24 | 1.37 | 0.0399 | 0.1318 | 0.2666 | 0.0000 | 1.21 |
| 25 | 1.43 | 0.0446 | 0.1452 | 0.2931 | 0.0001 | 1.10 |
| 26 | 1.45 | 0.0452 | 0.1479 | 0.2988 | 0.0001 | 1.08 |
| 27 | 1.51 | 0.0749 | 0.2422 | 0.4886 | 0.0001 | 0.657 |
| 28 | 1.53 | 0.0636 | 0.2012 | 0.4049 | 0.0001 | 0.791 |
| 29 | 1.56 | 0.0768 | 0.2471 | 0.4980 | 0.0001 | 0.644 |
| 30 | 1.59 | 0.0352 | 0.1169 | 0.2366 | 0.0001 | 1.36 |
| 31 | 1.61 | 0.0845 | 0.2713 | 0.5467 | 0.0001 | 0.586 |
| 32 | 1.63 | 0.0717 | 0.2278 | 0.4585 | 0.0001 | 0.699 |
| 33 | 1.70 | 0.0916 | 0.2853 | 0.5731 | 0.0001 | 0.558 |
| 34 | 1.71 | 0.0600 | 0.1949 | 0.3933 | 0.0001 | 0.816 |
| 35 | 1.74 | 0.0749 | 0.2424 | 0.4892 | 0.0003 | 0.656 |
| 36 | 1.80 | 0.0613 | 0.1951 | 0.3930 | 0.0001 | 0.815 |
| 37 | 1.81 | 0.0822 | 0.2618 | 0.5272 | 0.0001 | 0.608 |
| 38 | 1.84 | 0.0713 | 0.2306 | 0.4653 | 0.0001 | 0.690 |
| 39 | 1.86 | 0.0596 | 0.1902 | 0.3832 | 0.0001 | 0.836 |
| 40 | 1.89 | 0.0775 | 0.2499 | 0.5040 | 0.0001 | 0.637 |
| 41 | 1.92 | 0.1252 | 0.4003 | 0.8063 | 0.0001 | 0.397 |
| 42 | 1.96 | 0.0838 | 0.2692 | 0.5427 | 0.0001 | 0.591 |
| 43 | 1.97 | 0.0600 | 0.1991 | 0.4031 | 0.0001 | 0.799 |
| 44 | 2.02 | 0.0933 | 0.2931 | 0.5894 | 0.0001 | 0.543 |
| 45 | 2.06 | 0.0807 | 0.2606 | 0.5257 | 0.0002 | 0.610 |
| 46 | 2.08 | 0.1778 | 0.5550 | 1.1153 | 0.0002 | 0.287 |
| 47 | 2.12 | 0.0840 | 0.2724 | 0.5498 | 0.0002 | 0.584 |
| 48 | 2.17 | 0.0897 | 0.2859 | 0.5761 | 0.0002 | 0.556 |
| 49 | 2.18 | 0.0979 | 0.3176 | 0.6411 | 0.0003 | 0.501 |
| 50 | 2.20 | 0.1151 | 0.3708 | 0.7479 | 0.0002 | 0.429 |
| 51 | 2.22 | 0.0790 | 0.2529 | 0.5099 | 0.0002 | 0.629 |
| 52 | 2.28 | 0.1435 | 0.4608 | 0.9291 | 0.0005 | 0.345 |
| 53 | 2.32 | 0.0977 | 0.3139 | 0.6329 | 0.0002 | 0.507 |
| 54 | 2.36 | 0.1020 | 0.3207 | 0.6450 | 0.0001 | 0.496 |
| 55 | 2.41 | 0.1074 | 0.3437 | 0.6925 | 0.0003 | 0.463 |
| 56 | 2.45 | 0.1346 | 0.4326 | 0.8724 | 0.0002 | 0.368 |
| 57 | 2.48 | 0.1038 | 0.3287 | 0.6618 | 0.0002 | 0.484 |
| 58 | 2.53 | 0.1008 | 0.3203 | 0.6452 | 0.0001 | 0.497 |
| 59 | 2.55 | 0.1039 | 0.3331 | 0.6716 | 0.0007 | 0.477 |
| 60 | 2.58 | 0.1321 | 0.4254 | 0.8583 | 0.0004 | 0.374 |
| 61 | 2.62 | 0.1233 | 0.3879 | 0.7803 | 0.0003 | 0.410 |
| 62 | 2.66 | 0.0929 | 0.2966 | 0.5979 | 0.0003 | 0.536 |
| 63 | 2.71 | 0.1359 | 0.4364 | 0.8801 | 0.0004 | 0.364 |
| 64 | 2.74 | 0.0872 | 0.2865 | 0.5791 | 0.0007 | 0.554 |
| 65 | 2.77 | 0.0965 | 0.3047 | 0.6132 | 0.0004 | 0.522 |
| 66 | 2.83 | 0.1109 | 0.3561 | 0.7183 | 0.0003 | 0.447 |
| 67 | 2.86 | 0.1262 | 0.4030 | 0.8123 | 0.0002 | 0.395 |
| 68 | 2.91 | 0.1451 | 0.4588 | 0.9237 | 0.0003 | 0.347 |
| 69 | 2.92 | 0.1099 | 0.3435 | 0.6907 | 0.0001 | 0.463 |
| 70 | 3.00 | 0.1413 | 0.4514 | 0.9099 | 0.0005 | 0.352 |
| 71 | 3.07 | 0.2057 | 0.6481 | 1.3043 | 0.0003 | 0.245 |
| 72 | 3.11 | 0.1475 | 0.4723 | 0.9523 | 0.0007 | 0.337 |
| 73 | 3.13 | 0.1200 | 0.3814 | 0.7684 | 0.0003 | 0.417 |
| 74 | 3.16 | 0.1282 | 0.4005 | 0.8056 | 0.0003 | 0.397 |
| 75 | 3.17 | 0.1664 | 0.5241 | 1.0546 | 0.0004 | 0.303 |
| 76 | 3.20 | 0.1409 | 0.4421 | 0.8895 | 0.0004 | 0.360 |
| 77 | 3.26 | 0.2040 | 0.6307 | 1.2665 | 0.0002 | 0.252 |
| 78 | 3.30 | 0.1248 | 0.3957 | 0.7973 | 0.0001 | 0.402 |
| 79 | 3.31 | 0.1763 | 0.5581 | 1.1237 | 0.0002 | 0.285 |
| 80 | 3.34 | 0.1178 | 0.3735 | 0.7523 | 0.0005 | 0.426 |
| 81 | 3.39 | 0.1146 | 0.3628 | 0.7308 | 0.0002 | 0.438 |
| 82 | 3.40 | 0.1083 | 0.3418 | 0.6883 | 0.0005 | 0.465 |
| 83 | 3.44 | 0.1736 | 0.5403 | 1.0858 | 0.0009 | 0.294 |
| 84 | 3.50 | 0.1491 | 0.4589 | 0.9214 | 0.0006 | 0.346 |
| 85 | 3.53 | 0.1358 | 0.4320 | 0.8708 | 0.0003 | 0.368 |
| 86 | 3.60 | 0.1393 | 0.4359 | 0.8767 | 0.0001 | 0.365 |
| 87 | 3.68 | 0.1496 | 0.4660 | 0.9369 | 0.0004 | 0.341 |
| 88 | 3.72 | 0.1660 | 0.5194 | 1.0450 | 0.0004 | 0.306 |
| 89 | 3.79 | 0.1590 | 0.5013 | 1.0095 | 0.0003 | 0.317 |
| 90 | 3.83 | 0.2295 | 0.7068 | 1.4197 | 0.0005 | 0.225 |
| 91 | 3.85 | 0.1331 | 0.4161 | 0.8371 | 0.0002 | 0.382 |
| 92 | 3.86 | 0.1902 | 0.5865 | 1.1779 | 0.0003 | 0.271 |
| 93 | 3.91 | 0.1264 | 0.3920 | 0.7879 | 0.0000 | 0.406 |
| 94 | 4.02 | 0.1400 | 0.4467 | 0.9010 | 0.0002 | 0.356 |
| 95 | 4.06 | 0.1640 | 0.5172 | 1.0418 | 0.0000 | 0.308 |
| 96 | 4.09 | 0.1500 | 0.4674 | 0.9399 | 0.0020 | 0.339 |
| 97 | 4.11 | 0.1370 | 0.4220 | 0.8479 | 0.0007 | 0.377 |
| 98 | 4.17 | 0.1460 | 0.4564 | 0.9185 | 0.0004 | 0.348 |
| 99 | 4.23 | 0.1881 | 0.5852 | 1.1778 | 0.0003 | 0.272 |
| 100 | 4.29 | 0.1655 | 0.5142 | 1.0348 | 0.0005 | 0.309 |
| 101 | 4.32 | 0.1507 | 0.4689 | 0.9435 | 0.0008 | 0.339 |
| 102 | 4.32 | 0.1544 | 0.4817 | 0.9694 | 0.0003 | 0.330 |
| 103 | 4.39 | 0.1782 | 0.5529 | 1.1132 | 0.0005 | 0.288 |
| 104 | 4.43 | 0.1692 | 0.5321 | 1.0721 | 0.0001 | 0.299 |
| 105 | 4.53 | 0.1846 | 0.5715 | 1.1494 | 0.0001 | 0.278 |
| 106 | 4.56 | 0.1485 | 0.4624 | 0.9311 | 0.0004 | 0.344 |
| 107 | 4.57 | 0.1603 | 0.4918 | 0.9878 | 0.0008 | 0.323 |
| 108 | 4.68 | 0.1413 | 0.4238 | 0.8493 | 0.0002 | 0.375 |
| 109 | 4.74 | 0.2085 | 0.6373 | 1.2797 | 0.0001 | 0.250 |
| 110 | 4.78 | 0.1994 | 0.6184 | 1.2440 | 0.0005 | 0.257 |
| 111 | 4.86 | 0.1706 | 0.5354 | 1.0795 | 0.0007 | 0.297 |
| 112 | 4.89 | 0.1361 | 0.4243 | 0.8551 | 0.0027 | 0.373 |
| 113 | 4.96 | 0.1651 | 0.5031 | 1.0109 | 0.0005 | 0.316 |
| 114 | 5.01 | 0.1785 | 0.5397 | 1.0829 | 0.0023 | 0.294 |
| 115 | 5.06 | 0.1587 | 0.4746 | 0.9509 | 0.0006 | 0.335 |
| 116 | 5.07 | 0.1610 | 0.4842 | 0.9709 | 0.0006 | 0.328 |
| 117 | 5.11 | 0.1746 | 0.5379 | 1.0828 | 0.0015 | 0.295 |
| 118 | 5.16 | 0.2006 | 0.6081 | 1.2215 | 0.0010 | 0.261 |
| 119 | 5.23 | 0.1631 | 0.4930 | 0.9897 | 0.0011 | 0.322 |
| 120 | 5.28 | 0.1639 | 0.4833 | 0.9668 | 0.0012 | 0.328 |
| 121 | 5.35 | 0.1861 | 0.5658 | 1.1376 | 0.0001 | 0.281 |
| 122 | 5.37 | 0.1389 | 0.4168 | 0.8357 | 0.0002 | 0.382 |
| 123 | 5.42 | 0.1429 | 0.4335 | 0.8709 | 0.0003 | 0.367 |
| 124 | 5.45 | 0.1873 | 0.5814 | 1.1727 | 0.0001 | 0.274 |
| 125 | 5.51 | 0.1829 | 0.5410 | 1.0838 | 0.0010 | 0.294 |
| 126 | 5.57 | 0.1970 | 0.5916 | 1.1870 | 0.0003 | 0.269 |
| 127 | 5.59 | 0.2247 | 0.6807 | 1.3676 | 0.0003 | 0.234 |
| 128 | 5.74 | 0.1989 | 0.5868 | 1.1752 | 0.0005 | 0.271 |
| 129 | 5.81 | 0.2014 | 0.6246 | 1.2593 | 0.0004 | 0.255 |
| 130 | 5.87 | 0.2249 | 0.6725 | 1.3505 | 0.0000 | 0.237 |
| 131 | 5.91 | 0.3028 | 0.9153 | 1.8411 | 0.0003 | 0.174 |
| 132 | 5.93 | 0.2593 | 0.7660 | 1.5351 | 0.0000 | 0.208 |
| 133 | 6.05 | 0.2048 | 0.6199 | 1.2459 | 0.0001 | 0.257 |
| 134 | 6.09 | 0.1712 | 0.5197 | 1.0449 | 0.0003 | 0.306 |
| 135 | 6.15 | 0.2096 | 0.6250 | 1.2533 | 0.0001 | 0.255 |
| 136 | 6.22 | 0.2190 | 0.6598 | 1.3240 | 0.0000 | 0.241 |
| 137 | 6.30 | 0.1945 | 0.5641 | 1.1273 | 0.0001 | 0.282 |
| 138 | 6.32 | 0.1938 | 0.5840 | 1.1726 | 0.0005 | 0.272 |
| 139 | 6.44 | 0.2016 | 0.5894 | 1.1785 | 0.0000 | 0.270 |
| 140 | 6.47 | 0.1873 | 0.5516 | 1.1058 | 0.0000 | 0.289 |
| 141 | 6.56 | 0.1927 | 0.5783 | 1.1607 | 0.0007 | 0.275 |
| 142 | 6.71 | 0.2172 | 0.6408 | 1.2835 | 0.0004 | 0.248 |
| 143 | 6.74 | 0.2121 | 0.6248 | 1.2517 | 0.0003 | 0.255 |
| 144 | 6.76 | 0.2052 | 0.6092 | 1.2212 | 0.0002 | 0.261 |
| 145 | 6.82 | 0.1797 | 0.5119 | 1.0207 | 0.0001 | 0.311 |
| 146 | 6.92 | 0.2037 | 0.5777 | 1.1526 | 0.0003 | 0.275 |
| 147 | 7.05 | 0.2163 | 0.6081 | 1.2106 | 0.0005 | 0.262 |
| 148 | 7.10 | 0.2729 | 0.7693 | 1.5318 | 0.0002 | 0.207 |
| 149 | 7.22 | 0.2639 | 0.7286 | 1.4476 | 0.0000 | 0.218 |
| 150 | 7.30 | 0.2689 | 0.7584 | 1.5096 | 0.0003 | 0.210 |
| 151 | 7.36 | 0.2467 | 0.6742 | 1.3375 | 0.0001 | 0.236 |
| 152 | 7.48 | 0.2371 | 0.6572 | 1.3062 | 0.0004 | 0.242 |
| 153 | 7.56 | 0.2378 | 0.6860 | 1.3702 | 0.0022 | 0.231 |
| 154 | 7.60 | 0.2566 | 0.7147 | 1.4216 | 0.0004 | 0.223 |
| 155 | 7.68 | 0.2042 | 0.5734 | 1.1428 | 0.0030 | 0.276 |
| 156 | 7.74 | 0.1951 | 0.5306 | 1.0529 | 0.0005 | 0.300 |
| 157 | 7.79 | 0.2255 | 0.6199 | 1.2306 | 0.0003 | 0.257 |
| 158 | 7.95 | 0.1989 | 0.5380 | 1.0660 | 0.0004 | 0.296 |
| 159 | 8.01 | 0.2597 | 0.7061 | 1.3998 | 0.0002 | 0.225 |
| 160 | 8.13 | 0.2019 | 0.5499 | 1.0905 | 0.0000 | 0.289 |
| 161 | 8.39 | 0.2474 | 0.6693 | 1.3257 | 0.0062 | 0.236 |
| 162 | 8.53 | 0.2061 | 0.5681 | 1.1283 | 0.0018 | 0.279 |
| 163 | 8.75 | 0.2225 | 0.6292 | 1.2530 | 0.0001 | 0.253 |
| 164 | 8.80 | 0.1419 | 0.4096 | 0.8207 | 0.0000 | 0.389 |
| 165 | 9.21 | 0.2307 | 0.6352 | 1.2601 | 0.0000 | 0.251 |
| 166 | 9.43 | 0.1819 | 0.5622 | 1.1394 | 0.0000 | 0.283 |
| 167 | 9.64 | 0.2005 | 0.5801 | 1.1613 | 0.0000 | 0.274 |
| 168 | 9.71 | 0.1628 | 0.4525 | 0.9009 | 0.0001 | 0.352 |
| 169 | 9.79 | 0.2255 | 0.6032 | 1.1935 | 0.0001 | 0.264 |
| 170 | 9.84 | 0.1933 | 0.5392 | 1.0727 | 0.0000 | 0.295 |
| 171 | 9.93 | 0.1901 | 0.5082 | 1.0053 | 0.0001 | 0.313 |
| 172 | 10.08 | 0.2577 | 0.7099 | 1.4093 | 0.0000 | 0.224 |
| 173 | 10.28 | 0.1762 | 0.4366 | 0.8546 | 0.0000 | 0.365 |
| 174 | 10.54 | 0.2322 | 0.5722 | 1.1189 | 0.0002 | 0.278 |
| 175 | 10.66 | 0.1737 | 0.4272 | 0.8350 | 0.0000 | 0.373 |
| 176 | 10.77 | 0.2311 | 0.5847 | 1.1464 | 0.0001 | 0.272 |
| 177 | 10.90 | 0.2290 | 0.5835 | 1.1456 | 0.0001 | 0.273 |
| 178 | 10.95 | 0.2440 | 0.6163 | 1.2080 | 0.0001 | 0.258 |
| 179 | 11.26 | 0.1371 | 0.3358 | 0.6559 | 0.0000 | 0.474 |
| 180 | 11.36 | 0.1813 | 0.4553 | 0.8924 | 0.0001 | 0.349 |
| 181 | 11.53 | 0.2568 | 0.6229 | 1.2148 | 0.0000 | 0.256 |
| 182 | 11.69 | 0.1707 | 0.4028 | 0.7828 | 0.0000 | 0.395 |
| 183 | 11.76 | 0.2366 | 0.5509 | 1.0678 | 0.0000 | 0.289 |
| 184 | 11.94 | 0.2020 | 0.4719 | 0.9146 | 0.0001 | 0.337 |
| 185 | 12.09 | 0.2038 | 0.4717 | 0.9130 | 0.0000 | 0.337 |
| 186 | 12.45 | 0.1362 | 0.3276 | 0.6377 | 0.0005 | 0.485 |
| 187 | 12.55 | 0.1979 | 0.4416 | 0.8499 | 0.0000 | 0.360 |
| 188 | 12.97 | 0.1816 | 0.4056 | 0.7809 | 0.0000 | 0.392 |
| 189 | 13.18 | 0.1547 | 0.3367 | 0.6450 | 0.0000 | 0.473 |
| 190 | 13.99 | 0.1350 | 0.2795 | 0.5302 | 0.0000 | 0.569 |
| 191 | 14.15 | 0.1444 | 0.2810 | 0.5279 | 0.0000 | 0.566 |
| 192 | 14.31 | 0.1791 | 0.3653 | 0.6910 | 0.0000 | 0.436 |

Over the whole mesh at 300 K, with the branches numbered by frequency and the means weighted by heat capacity:

| Branch | Mean THz | Heat capacity (kJ/(m³ K)) | Mean speed (km/s) | Mean width (THz) | Particle conductivity (mW/(m K)) |
| --- | --- | --- | --- | --- | --- |
| 1 | 0.44 | 11.1 | 0.589 | 0.1027 | 7.2 |
| 2 | 0.51 | 11.1 | 0.584 | 0.0748 | 10.6 |
| 3 | 0.60 | 11.1 | 0.467 | 0.0917 | 2.3 |
| 4 | 0.67 | 11.2 | 0.416 | 0.1036 | 1.6 |
| 5 | 0.73 | 11.2 | 0.373 | 0.0992 | 1.4 |
| 6 | 0.78 | 11.2 | 0.336 | 0.0995 | 1.2 |
| 7 | 0.84 | 11.2 | 0.249 | 0.1103 | 0.5 |
| 8 | 0.88 | 11.2 | 0.247 | 0.1197 | 0.5 |
| 9 | 0.92 | 11.2 | 0.216 | 0.1227 | 0.3 |
| 10 | 0.96 | 11.2 | 0.205 | 0.1317 | 0.3 |
| 11 | 0.99 | 11.2 | 0.192 | 0.1322 | 0.2 |
| 12 | 1.02 | 11.2 | 0.192 | 0.1325 | 0.2 |
| 13 | 1.05 | 11.2 | 0.164 | 0.1392 | 0.1 |
| 14 | 1.08 | 11.2 | 0.184 | 0.1566 | 0.2 |
| 15 | 1.11 | 11.2 | 0.187 | 0.1529 | 0.2 |
| 16 | 1.15 | 11.2 | 0.150 | 0.1422 | 0.1 |
| 17 | 1.18 | 11.2 | 0.128 | 0.1515 | 0.1 |
| 18 | 1.22 | 11.2 | 0.164 | 0.1411 | 0.1 |
| 19 | 1.25 | 11.2 | 0.137 | 0.1485 | 0.1 |
| 20 | 1.28 | 11.2 | 0.167 | 0.1589 | 0.1 |
| 21 | 1.31 | 11.2 | 0.168 | 0.1518 | 0.2 |
| 22 | 1.34 | 11.2 | 0.145 | 0.1508 | 0.1 |
| 23 | 1.38 | 11.2 | 0.170 | 0.1721 | 0.1 |
| 24 | 1.40 | 11.2 | 0.148 | 0.1709 | 0.1 |
| 25 | 1.43 | 11.2 | 0.164 | 0.1658 | 0.1 |
| 26 | 1.46 | 11.2 | 0.147 | 0.1657 | 0.1 |
| 27 | 1.49 | 11.2 | 0.175 | 0.1802 | 0.1 |
| 28 | 1.52 | 11.2 | 0.166 | 0.1813 | 0.1 |
| 29 | 1.55 | 11.2 | 0.173 | 0.1897 | 0.1 |
| 30 | 1.58 | 11.2 | 0.165 | 0.1847 | 0.1 |
| 31 | 1.61 | 11.2 | 0.173 | 0.1870 | 0.1 |
| 32 | 1.64 | 11.2 | 0.156 | 0.1902 | 0.1 |
| 33 | 1.67 | 11.2 | 0.160 | 0.2069 | 0.1 |
| 34 | 1.70 | 11.2 | 0.161 | 0.2123 | 0.1 |
| 35 | 1.73 | 11.2 | 0.140 | 0.2012 | 0.1 |
| 36 | 1.76 | 11.2 | 0.142 | 0.2077 | 0.1 |
| 37 | 1.79 | 11.2 | 0.157 | 0.2177 | 0.1 |
| 38 | 1.82 | 11.2 | 0.146 | 0.2172 | 0.1 |
| 39 | 1.85 | 11.1 | 0.156 | 0.2109 | 0.1 |
| 40 | 1.88 | 11.1 | 0.173 | 0.2401 | 0.1 |
| 41 | 1.91 | 11.1 | 0.143 | 0.2423 | 0.1 |
| 42 | 1.94 | 11.1 | 0.141 | 0.2612 | 0.1 |
| 43 | 1.97 | 11.1 | 0.148 | 0.2549 | 0.1 |
| 44 | 2.00 | 11.1 | 0.163 | 0.2519 | 0.1 |
| 45 | 2.04 | 11.1 | 0.174 | 0.2620 | 0.1 |
| 46 | 2.06 | 11.1 | 0.162 | 0.2669 | 0.1 |
| 47 | 2.10 | 11.1 | 0.193 | 0.2747 | 0.1 |
| 48 | 2.13 | 11.1 | 0.181 | 0.3078 | 0.1 |
| 49 | 2.16 | 11.1 | 0.145 | 0.3151 | 0.1 |
| 50 | 2.20 | 11.1 | 0.150 | 0.3303 | 0.1 |
| 51 | 2.23 | 11.1 | 0.155 | 0.3309 | 0.1 |
| 52 | 2.26 | 11.1 | 0.140 | 0.3405 | 0.0 |
| 53 | 2.30 | 11.1 | 0.176 | 0.3179 | 0.1 |
| 54 | 2.34 | 11.1 | 0.185 | 0.3318 | 0.1 |
| 55 | 2.38 | 11.1 | 0.154 | 0.3643 | 0.1 |
| 56 | 2.41 | 11.1 | 0.218 | 0.3571 | 0.1 |
| 57 | 2.45 | 11.1 | 0.177 | 0.3614 | 0.1 |
| 58 | 2.50 | 11.1 | 0.172 | 0.3800 | 0.1 |
| 59 | 2.53 | 11.1 | 0.142 | 0.3804 | 0.0 |
| 60 | 2.56 | 11.1 | 0.134 | 0.3920 | 0.0 |
| 61 | 2.60 | 11.1 | 0.177 | 0.3951 | 0.1 |
| 62 | 2.64 | 11.1 | 0.156 | 0.3927 | 0.0 |
| 63 | 2.69 | 11.1 | 0.201 | 0.3971 | 0.1 |
| 64 | 2.73 | 11.1 | 0.167 | 0.3815 | 0.1 |
| 65 | 2.77 | 11.0 | 0.161 | 0.3664 | 0.1 |
| 66 | 2.83 | 11.0 | 0.228 | 0.3967 | 0.1 |
| 67 | 2.87 | 11.0 | 0.223 | 0.3942 | 0.1 |
| 68 | 2.91 | 11.0 | 0.197 | 0.3879 | 0.1 |
| 69 | 2.95 | 11.0 | 0.174 | 0.4119 | 0.1 |
| 70 | 2.99 | 11.0 | 0.170 | 0.4298 | 0.1 |
| 71 | 3.04 | 11.0 | 0.196 | 0.4551 | 0.1 |
| 72 | 3.08 | 11.0 | 0.203 | 0.4698 | 0.1 |
| 73 | 3.11 | 11.0 | 0.174 | 0.4706 | 0.0 |
| 74 | 3.14 | 11.0 | 0.162 | 0.4824 | 0.0 |
| 75 | 3.18 | 11.0 | 0.136 | 0.4667 | 0.0 |
| 76 | 3.21 | 11.0 | 0.136 | 0.4779 | 0.0 |
| 77 | 3.24 | 11.0 | 0.157 | 0.4755 | 0.0 |
| 78 | 3.28 | 11.0 | 0.141 | 0.4834 | 0.0 |
| 79 | 3.31 | 11.0 | 0.121 | 0.4570 | 0.0 |
| 80 | 3.35 | 11.0 | 0.165 | 0.4438 | 0.0 |
| 81 | 3.38 | 11.0 | 0.168 | 0.4400 | 0.0 |
| 82 | 3.43 | 11.0 | 0.181 | 0.4292 | 0.1 |
| 83 | 3.47 | 10.9 | 0.155 | 0.4690 | 0.0 |
| 84 | 3.52 | 10.9 | 0.161 | 0.4745 | 0.0 |
| 85 | 3.57 | 10.9 | 0.203 | 0.4782 | 0.1 |
| 86 | 3.62 | 10.9 | 0.182 | 0.4525 | 0.1 |
| 87 | 3.67 | 10.9 | 0.198 | 0.4815 | 0.1 |
| 88 | 3.71 | 10.9 | 0.187 | 0.4763 | 0.1 |
| 89 | 3.75 | 10.9 | 0.131 | 0.5096 | 0.0 |
| 90 | 3.78 | 10.9 | 0.160 | 0.5027 | 0.0 |
| 91 | 3.82 | 10.9 | 0.156 | 0.5073 | 0.0 |
| 92 | 3.86 | 10.9 | 0.122 | 0.5199 | 0.0 |
| 93 | 3.94 | 10.9 | 0.158 | 0.4548 | 0.0 |
| 94 | 4.00 | 10.9 | 0.177 | 0.4929 | 0.1 |
| 95 | 4.03 | 10.8 | 0.120 | 0.4976 | 0.0 |
| 96 | 4.08 | 10.8 | 0.142 | 0.4707 | 0.0 |
| 97 | 4.12 | 10.8 | 0.139 | 0.4782 | 0.0 |
| 98 | 4.17 | 10.8 | 0.202 | 0.5069 | 0.1 |
| 99 | 4.22 | 10.8 | 0.204 | 0.5017 | 0.1 |
| 100 | 4.27 | 10.8 | 0.152 | 0.5293 | 0.0 |
| 101 | 4.31 | 10.8 | 0.193 | 0.5478 | 0.1 |
| 102 | 4.36 | 10.8 | 0.177 | 0.5115 | 0.0 |
| 103 | 4.41 | 10.8 | 0.187 | 0.5220 | 0.0 |
| 104 | 4.46 | 10.8 | 0.175 | 0.5403 | 0.0 |
| 105 | 4.51 | 10.8 | 0.163 | 0.5018 | 0.0 |
| 106 | 4.56 | 10.7 | 0.131 | 0.5011 | 0.0 |
| 107 | 4.59 | 10.7 | 0.092 | 0.5285 | 0.0 |
| 108 | 4.64 | 10.7 | 0.127 | 0.4595 | 0.0 |
| 109 | 4.70 | 10.7 | 0.209 | 0.5173 | 0.1 |
| 110 | 4.75 | 10.7 | 0.175 | 0.5173 | 0.0 |
| 111 | 4.84 | 10.7 | 0.171 | 0.5093 | 0.0 |
| 112 | 4.89 | 10.7 | 0.156 | 0.4877 | 0.0 |
| 113 | 4.96 | 10.7 | 0.136 | 0.5211 | 0.0 |
| 114 | 5.00 | 10.6 | 0.115 | 0.5351 | 0.0 |
| 115 | 5.05 | 10.6 | 0.113 | 0.5417 | 0.0 |
| 116 | 5.09 | 10.6 | 0.119 | 0.5089 | 0.0 |
| 117 | 5.13 | 10.6 | 0.139 | 0.5475 | 0.0 |
| 118 | 5.18 | 10.6 | 0.147 | 0.4814 | 0.0 |
| 119 | 5.23 | 10.6 | 0.115 | 0.4512 | 0.0 |
| 120 | 5.27 | 10.6 | 0.137 | 0.5150 | 0.0 |
| 121 | 5.34 | 10.6 | 0.150 | 0.4628 | 0.0 |
| 122 | 5.39 | 10.6 | 0.139 | 0.4800 | 0.0 |
| 123 | 5.43 | 10.5 | 0.092 | 0.4846 | 0.0 |
| 124 | 5.46 | 10.5 | 0.126 | 0.5546 | 0.0 |
| 125 | 5.52 | 10.5 | 0.114 | 0.5905 | 0.0 |
| 126 | 5.58 | 10.5 | 0.126 | 0.6110 | 0.0 |
| 127 | 5.62 | 10.5 | 0.140 | 0.6253 | 0.0 |
| 128 | 5.72 | 10.5 | 0.147 | 0.7328 | 0.0 |
| 129 | 5.77 | 10.5 | 0.139 | 0.7621 | 0.0 |
| 130 | 5.83 | 10.5 | 0.142 | 0.6635 | 0.0 |
| 131 | 5.90 | 10.4 | 0.147 | 0.6628 | 0.0 |
| 132 | 5.99 | 10.4 | 0.134 | 0.6336 | 0.0 |
| 133 | 6.07 | 10.4 | 0.162 | 0.6073 | 0.0 |
| 134 | 6.14 | 10.4 | 0.227 | 0.6099 | 0.1 |
| 135 | 6.19 | 10.4 | 0.155 | 0.6180 | 0.0 |
| 136 | 6.28 | 10.3 | 0.188 | 0.6571 | 0.0 |
| 137 | 6.32 | 10.3 | 0.199 | 0.6586 | 0.0 |
| 138 | 6.38 | 10.3 | 0.192 | 0.6317 | 0.0 |
| 139 | 6.43 | 10.3 | 0.194 | 0.6387 | 0.0 |
| 140 | 6.51 | 10.3 | 0.187 | 0.6374 | 0.0 |
| 141 | 6.57 | 10.3 | 0.157 | 0.5906 | 0.0 |
| 142 | 6.66 | 10.2 | 0.237 | 0.6344 | 0.1 |
| 143 | 6.74 | 10.2 | 0.197 | 0.6397 | 0.0 |
| 144 | 6.80 | 10.2 | 0.167 | 0.6124 | 0.0 |
| 145 | 6.86 | 10.2 | 0.155 | 0.6558 | 0.0 |
| 146 | 6.93 | 10.1 | 0.164 | 0.7094 | 0.0 |
| 147 | 7.02 | 10.1 | 0.194 | 0.7227 | 0.0 |
| 148 | 7.11 | 10.1 | 0.156 | 0.6923 | 0.0 |
| 149 | 7.17 | 10.1 | 0.154 | 0.6429 | 0.0 |
| 150 | 7.29 | 10.0 | 0.109 | 0.6496 | 0.0 |
| 151 | 7.38 | 10.0 | 0.217 | 0.6652 | 0.0 |
| 152 | 7.49 | 10.0 | 0.171 | 0.6810 | 0.0 |
| 153 | 7.55 | 10.0 | 0.103 | 0.7054 | 0.0 |
| 154 | 7.59 | 9.9 | 0.140 | 0.6852 | 0.0 |
| 155 | 7.68 | 9.9 | 0.108 | 0.6422 | 0.0 |
| 156 | 7.79 | 9.9 | 0.223 | 0.5233 | 0.1 |
| 157 | 7.86 | 9.9 | 0.217 | 0.5813 | 0.1 |
| 158 | 7.99 | 9.8 | 0.186 | 0.6044 | 0.0 |
| 159 | 8.07 | 9.8 | 0.181 | 0.6583 | 0.0 |
| 160 | 8.16 | 9.8 | 0.106 | 0.6167 | 0.0 |
| 161 | 8.38 | 9.7 | 0.054 | 0.6920 | 0.0 |
| 162 | 8.54 | 9.6 | 0.098 | 0.6132 | 0.0 |
| 163 | 8.87 | 9.5 | 0.309 | 0.5933 | 0.1 |
| 164 | 8.98 | 9.5 | 0.459 | 0.4267 | 0.4 |
| 165 | 9.23 | 9.4 | 0.058 | 0.5548 | 0.0 |
| 166 | 9.42 | 9.3 | 0.117 | 0.5514 | 0.0 |
| 167 | 9.57 | 9.3 | 0.220 | 0.5601 | 0.1 |
| 168 | 9.70 | 9.2 | 0.240 | 0.5378 | 0.1 |
| 169 | 9.76 | 9.2 | 0.150 | 0.5691 | 0.0 |
| 170 | 9.89 | 9.2 | 0.192 | 0.5665 | 0.0 |
| 171 | 9.99 | 9.1 | 0.264 | 0.5236 | 0.1 |
| 172 | 10.14 | 9.1 | 0.156 | 0.6776 | 0.0 |
| 173 | 10.32 | 9.0 | 0.155 | 0.4637 | 0.0 |
| 174 | 10.57 | 8.9 | 0.163 | 0.5174 | 0.0 |
| 175 | 10.67 | 8.9 | 0.119 | 0.4794 | 0.0 |
| 176 | 10.76 | 8.8 | 0.236 | 0.6386 | 0.0 |
| 177 | 10.89 | 8.8 | 0.216 | 0.6212 | 0.0 |
| 178 | 10.96 | 8.7 | 0.169 | 0.6107 | 0.0 |
| 179 | 11.12 | 8.7 | 0.358 | 0.4899 | 0.2 |
| 180 | 11.36 | 8.6 | 0.235 | 0.4319 | 0.1 |
| 181 | 11.48 | 8.5 | 0.241 | 0.4995 | 0.1 |
| 182 | 11.63 | 8.5 | 0.239 | 0.4754 | 0.1 |
| 183 | 11.74 | 8.4 | 0.204 | 0.4761 | 0.1 |
| 184 | 11.94 | 8.4 | 0.221 | 0.5695 | 0.1 |
| 185 | 12.01 | 8.3 | 0.219 | 0.4804 | 0.1 |
| 186 | 12.38 | 8.2 | 0.286 | 0.3464 | 0.2 |
| 187 | 12.59 | 8.1 | 0.272 | 0.3854 | 0.1 |
| 188 | 12.83 | 8.0 | 0.333 | 0.3723 | 0.2 |
| 189 | 13.10 | 7.9 | 0.191 | 0.3308 | 0.1 |
| 190 | 13.93 | 7.5 | 0.161 | 0.2952 | 0.1 |
| 191 | 14.07 | 7.5 | 0.112 | 0.3021 | 0.0 |
| 192 | 14.31 | 7.4 | 0.022 | 0.3550 | 0.0 |

The heat capacity comes to 2.01 MJ/(m³ K), and the last column to 0.0368 W/(m K). The mean mode moves at 0.18 km/s and has a width of 0.42 THz, against a mean spacing between branches of 14.32/192 = 0.075 THz. Weighted by the particle conductivity, the median speed is 0.75 km/s, the median lifetime 2.3 ps and the median mean free path 1.7 nm.

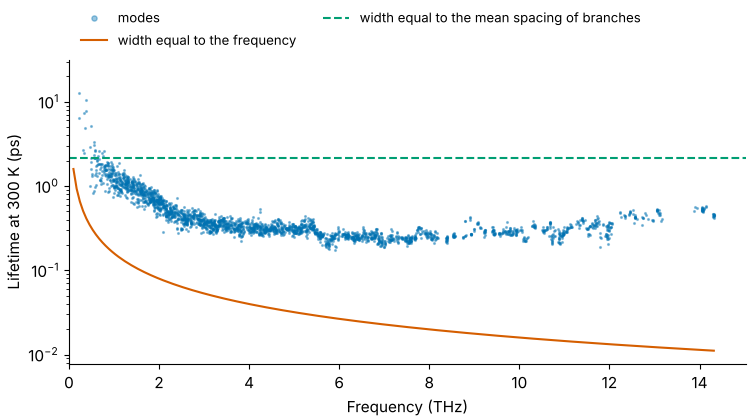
The lifetimes at 300 K of 2,500 modes of S57, picked at random from the mesh's distinct wave vectors. Modes below the dashed line overlap their neighbours, as do some above it where branches crowd. Below the solid line a mode would hardly oscillate, and none of those drawn lies there.

#### The conductivity

Conductivities are in W/(m K). x, y and z are the Cartesian axes in which the conventional cell's unit vectors are a = (1.000, 0.003, −0.008), b = (0.104, 0.995, −0.005), c = (0.194, 0.247, 0.949).

| T (K) | xx | yy | zz | yz | xz | xy | Mean as particles | Mean between branches | Mean in total | Width ÷ frequency, capped at 100%, mean by heat capacity |
| --- | --- | --- | --- | --- | --- | --- | --- | --- | --- | --- |
| 50 | 0.372 | 0.357 | 0.274 | −0.008 | −0.004 | −0.002 | 0.232 | 0.102 | 0.334 | 1.8% |
| 100 | 0.345 | 0.312 | 0.255 | −0.008 | −0.002 | 0.002 | 0.108 | 0.196 | 0.304 | 3.9% |
| 150 | 0.357 | 0.321 | 0.268 | −0.009 | 0.000 | 0.003 | 0.072 | 0.243 | 0.315 | 5.8% |
| 200 | 0.365 | 0.329 | 0.279 | −0.010 | 0.001 | 0.004 | 0.054 | 0.270 | 0.324 | 7.6% |
| 300 | 0.371 | 0.340 | 0.294 | −0.010 | 0.001 | 0.004 | 0.037 | 0.299 | 0.335 | 11.1% |
| 400 | 0.373 | 0.346 | 0.304 | −0.011 | 0.001 | 0.004 | 0.028 | 0.313 | 0.341 | 14.8% |
| 500 | 0.373 | 0.350 | 0.311 | −0.011 | 0.000 | 0.003 | 0.022 | 0.322 | 0.344 | 18.4% |
| 600 | 0.372 | 0.352 | 0.316 | −0.012 | 0.000 | 0.003 | 0.019 | 0.328 | 0.346 | 22.0% |
| 750 | 0.369 | 0.353 | 0.321 | −0.012 | −0.001 | 0.002 | 0.015 | 0.333 | 0.348 | 27.4% |
| 900 | 0.365 | 0.353 | 0.324 | −0.012 | −0.002 | 0.001 | 0.012 | 0.335 | 0.347 | 32.9% |

At 300 K the principal values are 0.292, 0.342 and 0.372, and the terms between branches give 89% of the mean. From 300 to 600 K the mean goes as T to the power 0.05, where particles with a classical heat capacity would give −1. The value at 50 K hangs on few modes, and is the least sure.

With the heat capacity C, the mean conductivity gives the diffusivity κ/C, which sets how fast a change of temperature spreads, and the effusivity √(κC), which sets how much heat a surface takes up.

| T (K) | κ (W/(m K)) | C (MJ/(m³ K)) | Diffusivity (mm²/s) | Effusivity (W √s/(m² K)) |
| --- | --- | --- | --- | --- |
| 100 | 0.304 | 1.41 | 0.215 | 650 |
| 300 | 0.335 | 2.01 | 0.167 | 820 |
| 600 | 0.346 | 2.12 | 0.164 | 860 |

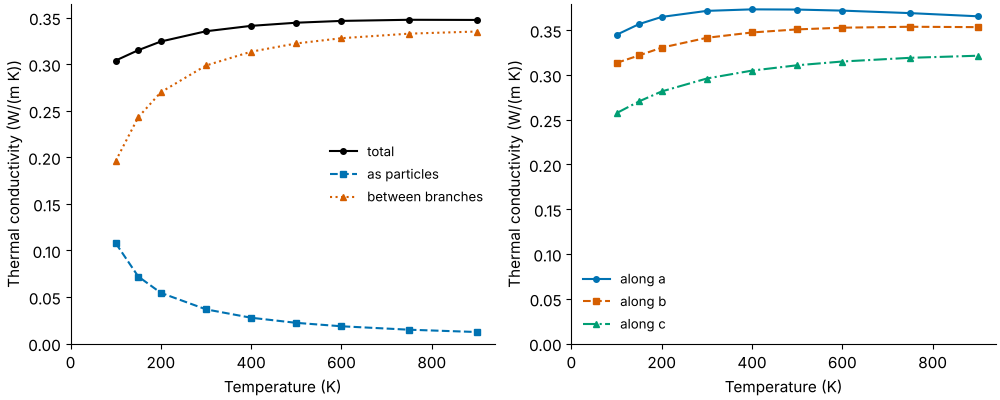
The lattice's thermal conductivity of S57, from the first run (on a mesh, with Lorentzian lines), as the mean over directions with its two parts (left), and in total along the conventional cell's axes (right).

#### Which phonons carry it

| Frequency (THz) | Particle conductivity at 300 K (mW/(m K)) |
| --- | --- |
| 0.00 to 0.72 | 22.6 |
| 0.72 to 1.43 | 5.3 |
| 1.43 to 2.15 | 2.1 |
| 2.15 to 2.86 | 1.1 |
| 2.86 to 3.58 | 0.9 |
| 3.58 to 4.30 | 0.7 |
| 4.30 to 5.01 | 0.5 |
| 5.01 to 5.73 | 0.3 |
| 5.73 to 6.45 | 0.4 |
| 6.45 to 7.16 | 0.3 |
| 7.16 to 7.88 | 0.2 |
| 7.88 to 8.59 | 0.1 |
| 8.59 to 9.31 | 0.5 |
| 9.31 to 10.03 | 0.3 |
| 10.03 to 10.74 | 0.1 |
| 10.74 to 11.46 | 0.4 |
| 11.46 to 12.18 | 0.3 |
| 12.18 to 12.89 | 0.4 |
| 12.89 to 13.61 | 0.1 |
| 13.61 to 14.32 | 0.1 |

| Mean free path up to (nm) | Share of the particle conductivity |
| --- | --- |
| 0.030 | 0.4% |
| 0.060 | 3.7% |
| 0.12 | 13.7% |
| 0.24 | 24.6% |
| 0.48 | 32.6% |
| 0.96 | 39.3% |
| 1.9 | 52.9% |
| 3.9 | 59.9% |
| 7.7 | 72.1% |

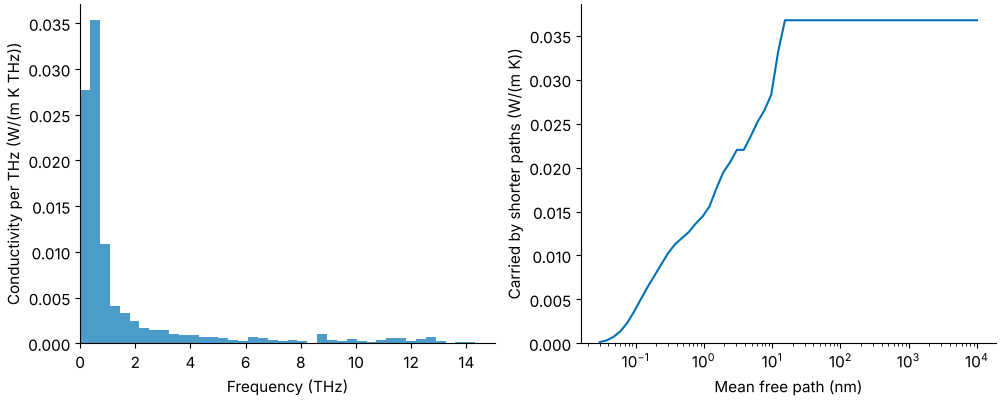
Which phonons of S57 carry the particle part of the conductivity at 300 K, by frequency (left) and accumulated over mean free path (right). Half of it comes from under 0.5 THz, and half from paths shorter than 1.7 nm.

Walls a distance L apart add a rate of about v/L to each mode. This is the mean conductivity with them, taking the terms between branches as unchanged, beside that of an isotopically pure crystal.

| T (K) | Large crystal | L = 10 nm | L = 30 nm | L = 100 nm | L = 1,000 nm | No isotopes |
| --- | --- | --- | --- | --- | --- | --- |
| 100 | 0.304 | 0.257 | 0.275 | 0.291 | 0.302 | 0.304 |
| 300 | 0.335 | 0.327 | 0.331 | 0.334 | 0.335 | 0.335 |
| 600 | 0.346 | 0.344 | 0.345 | 0.346 | 0.346 | 0.346 |

#### Convergence

At 300 K, as means over directions in W/(m K):

| Run | Wave vectors | Range of the constants (Å) | As particles | Between branches | Total |
| --- | --- | --- | --- | --- | --- |
| Main | 72 | 5.74 | 0.037 | 0.299 | 0.335 |
| Coarser mesh | 24 | 5.74 | 0.026 | 0.299 | 0.324 |
| Coarser mesh and shorter range | 24 | 4.70 | 0.027 | 0.298 | 0.325 |

The runs' differences give an error bar on the mean at 300 K. Where the finer mesh gives more, what a mesh misses is taken to go as its spacing.

| Source | Arithmetic | Change (W/(m K)) |
| --- | --- | --- |
| Mesh, carried on to an endless one | (0.335 − 0.324)/(∛(72/24) − 1) | 0.025 |
| Range of the constants | 0.325 − 0.324 | 0.001 |

The root of the sum of their squares is 0.025 W/(m K).

A finite mesh misses the longest sound waves, and relaxation times treat collisions that keep the crystal momentum as if they resisted the flow. Both tend to make the value too low, and leaving out four-phonon scattering and defects makes it too high.

### The polymorph's values

At 300 K the mean is 0.34 ± 0.03 W/(m K). That bar is the mean's alone, and covers the mesh and the range of the third-order constants, but those constants weren't tested against DFT for S57. It doesn't cover the harmonic supercell's size, four-phonon scattering, the shift of frequencies with temperature or defects, which may matter more.

At 300 K S57 conducts 0.371, 0.341 and 0.296 W/(m K) along its conventional axes a, b and c. Half of its particle part comes from mean free paths under 1.7 nm, and grains of 30 nm would bring the mean down to 0.331 W/(m K).

In S57 the modes' widths at 300 K average 11% of their frequencies, counting none as over 100%, and modes wider than their frequency hold 0.0% of the heat capacity. The theory takes the widths to be small, so the value is far rougher than its bar. This is the lattice's part alone. If it is a metal, as in the DFT that relaxed it, the electrons carry heat too and scatter the phonons, and both are left out. For these phonons DFT's structure of S57 was relaxed afresh in the learned potential, which changed it by 0.9% in volume and up to 0.61 Å in an atom's place. The phonons are those of the result, which can differ from the search's structure too. In S57 44% of the rms force at 300 K isn't harmonic, so its values at that temperature and above are rough. No separate long-range electric term is added to the phonons, so the splitting of longitudinal from transverse optical modes is missing at Γ and rough near it. The values are for a perfect crystal, and assume that the phase survives at each temperature.

The terms between branches here have Lorentzian lines, which overstate the pairs of modes that lie far apart in frequency. A rough test took the modes as damped oscillators instead, with 16 wave vectors, a small supercell and the widths found before. At 300 K it lowers the mean conductivity of S57 by 7%, or 8% in the worst direction. So the values with Lorentzians are probably too high by about that much, which their bars don't cover.

Further known sources of error: the Lorentzian lines, which overstate the terms between branches.

## Powder patterns and thermal motion of polymorph S57

DFT here is VASP in r²SCAN+rVV10.

The phonons here are calculated in the learned interatomic potential that was used for the structure search.

A powder pattern is how a laboratory would recognise the phase. The lines' places follow from the cell by Bragg's law, λ = 2d sin θ, and their strengths from the structure factor F = Σ f·exp(−2π² g·U·g)·exp(2πi g·r), summed over the atoms. Here g is the reciprocal vector of length 1/d, r an atom's place, U its tensor of mean square displacements, and f its scattering strength. For X-rays f starts at the atomic number and falls with sin θ/λ, and for neutrons it's a fixed length, which doesn't grow with the atomic number. Both come from standard tables for neutral, natural atoms. The wavelength is set to λ = 1.5406 Å (copper Kα₁) throughout.

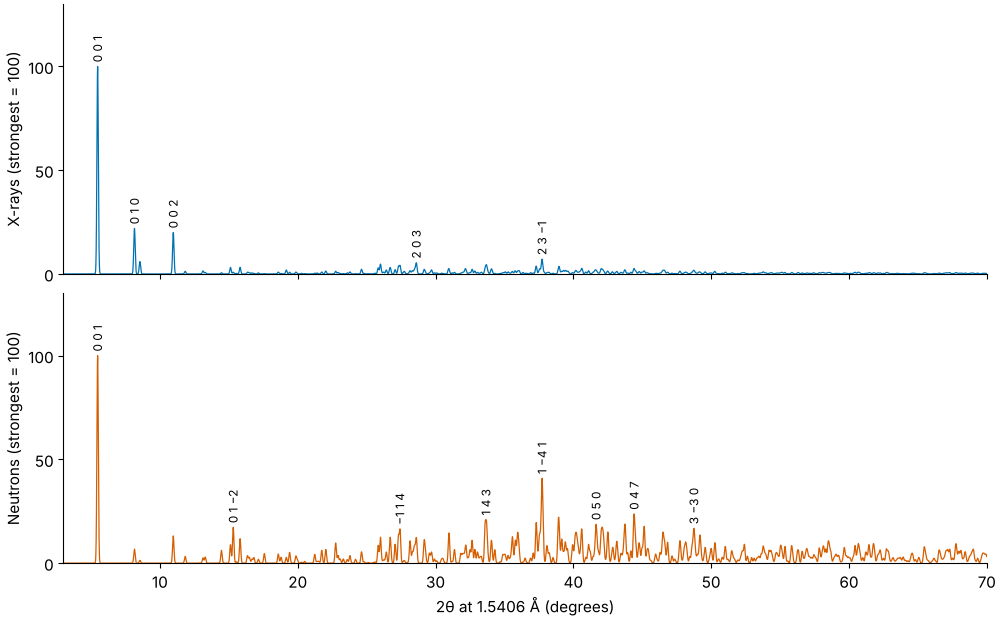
The calculated powder pattern of S57, for X-rays (top) and neutrons (bottom). Lines are given a full width of 0.12°, and some strong peaks are labelled, in the conventional cell of S57, by the reflection that adds the most at their top.

### Polymorph S57

DFT's static cell, in P1, has a = 6.857, b = 11.194 and c = 16.830 Å, with α = 74.5°, β = 78.6° and γ = 84.4°. The thermal strain comes from the learned potential's phonons in twelve strained cells. To first order it is the elastic compliance times Σ E·γ/V, where E is a mode's energy with its zero-point part, γ its Grüneisen tensor and V the volume. At 300 K that gives 0.43%, 0.84% and 1.24% along a, b and c. The cell then has a = 6.887, b = 11.288 and c = 17.040 Å, with α = 74.0°, β = 78.5° and γ = 84.2°, which is 2.2% larger in volume. The fractional coordinates are left as DFT's.

#### Thermal motion

An atom of mass m has U = Σ E·e·e*/(m·ω²), averaged over the mesh's wave vectors and summed over the branches, where E is a mode's energy with its zero-point part and e the atom's part of its eigenvector. These come from the learned potential's harmonic phonons, on a mesh of 10×6×4. A finite mesh misses a little of the longest waves' motion. At 300 K the distinct sites have the following, in Å², with B = 8π²U for the mean.

| Element and Wyckoff letter | x | y | z | Least U | Middle | Greatest | Mean U | B |
| --- | --- | --- | --- | --- | --- | --- | --- | --- |
| F a | 0.4089 | 0.3979 | 0.4787 | 0.0171 | 0.0307 | 0.0564 | 0.0347 | 2.74 |
| F a | 0.3001 | 0.6339 | 0.9725 | 0.0181 | 0.0240 | 0.0337 | 0.0253 | 1.99 |
| F a | 0.0154 | 0.8700 | 0.8086 | 0.0180 | 0.0225 | 0.0268 | 0.0225 | 1.77 |
| F a | 0.5688 | 0.1652 | 0.7755 | 0.0165 | 0.0285 | 0.0582 | 0.0344 | 2.72 |
| F a | 0.4474 | 0.0272 | 0.0739 | 0.0217 | 0.0261 | 0.0359 | 0.0279 | 2.20 |
| F a | 0.9273 | 0.5328 | 0.8997 | 0.0164 | 0.0290 | 0.0336 | 0.0263 | 2.08 |
| F a | 0.6646 | 0.1958 | 0.5558 | 0.0152 | 0.0227 | 0.0352 | 0.0244 | 1.92 |
| F a | 0.6513 | 0.7745 | 0.1197 | 0.0138 | 0.0172 | 0.0422 | 0.0244 | 1.93 |
| F a | 0.0605 | 0.7260 | 0.3967 | 0.0177 | 0.0286 | 0.0381 | 0.0281 | 2.22 |
| F a | 0.6472 | 0.5636 | 0.0542 | 0.0196 | 0.0215 | 0.0294 | 0.0235 | 1.86 |
| F a | 0.3956 | 0.8967 | 0.2729 | 0.0200 | 0.0267 | 0.0347 | 0.0271 | 2.14 |
| F a | 0.3727 | 0.6698 | 0.5295 | 0.0172 | 0.0217 | 0.0428 | 0.0273 | 2.15 |
| F a | 0.9368 | 0.0668 | 0.4341 | 0.0156 | 0.0294 | 0.0361 | 0.0271 | 2.14 |
| F a | 0.0328 | 0.3139 | 0.5026 | 0.0184 | 0.0236 | 0.0315 | 0.0245 | 1.94 |
| F a | 0.0708 | 0.1403 | 0.7331 | 0.0171 | 0.0244 | 0.0533 | 0.0316 | 2.49 |
| F a | 0.8094 | 0.1295 | 0.8971 | 0.0149 | 0.0215 | 0.0307 | 0.0224 | 1.77 |
| F a | 0.0687 | 0.6601 | 0.1243 | 0.0179 | 0.0213 | 0.0452 | 0.0281 | 2.22 |
| F a | 0.3615 | 0.1105 | 0.4488 | 0.0166 | 0.0210 | 0.0424 | 0.0267 | 2.11 |
| F a | 0.1415 | 0.9799 | 0.9475 | 0.0146 | 0.0245 | 0.0527 | 0.0306 | 2.42 |
| F a | 0.6185 | 0.3524 | 0.9492 | 0.0174 | 0.0286 | 0.0454 | 0.0305 | 2.40 |
| F a | 0.7480 | 0.7459 | 0.5790 | 0.0195 | 0.0241 | 0.0311 | 0.0249 | 1.97 |
| F a | 0.2851 | 0.8575 | 0.6131 | 0.0155 | 0.0389 | 0.0668 | 0.0404 | 3.19 |
| F a | 0.0838 | 0.2745 | 0.9360 | 0.0185 | 0.0248 | 0.0298 | 0.0244 | 1.93 |
| F a | 0.2073 | 0.5494 | 0.7010 | 0.0188 | 0.0281 | 0.0383 | 0.0284 | 2.24 |
| F a | 0.1160 | 0.9008 | 0.1674 | 0.0153 | 0.0363 | 0.0459 | 0.0325 | 2.56 |
| F a | 0.6062 | 0.9162 | 0.8970 | 0.0148 | 0.0279 | 0.0467 | 0.0298 | 2.35 |
| F a | 0.8290 | 0.7485 | 0.2629 | 0.0184 | 0.0206 | 0.0243 | 0.0211 | 1.67 |
| F a | 0.4587 | 0.7297 | 0.7579 | 0.0174 | 0.0322 | 0.0431 | 0.0309 | 2.44 |
| F a | 0.6326 | 0.5155 | 0.7047 | 0.0166 | 0.0280 | 0.0383 | 0.0276 | 2.18 |
| F a | 0.7184 | 0.4805 | 0.5177 | 0.0153 | 0.0256 | 0.0352 | 0.0254 | 2.00 |
| F a | 0.7323 | 0.9633 | 0.6995 | 0.0147 | 0.0267 | 0.0373 | 0.0262 | 2.07 |
| F a | 0.5985 | 0.9151 | 0.4092 | 0.0130 | 0.0209 | 0.0467 | 0.0268 | 2.12 |
| K a | 0.4236 | 0.1538 | 0.9308 | 0.0172 | 0.0226 | 0.0445 | 0.0281 | 2.22 |
| K a | 0.6183 | 0.9804 | 0.5439 | 0.0158 | 0.0166 | 0.0304 | 0.0210 | 1.65 |
| K a | 0.6847 | 0.6928 | 0.4181 | 0.0164 | 0.0182 | 0.0534 | 0.0293 | 2.31 |
| K a | 0.2095 | 0.8790 | 0.4511 | 0.0216 | 0.0245 | 0.0331 | 0.0264 | 2.08 |
| K a | 0.3641 | 0.8184 | 0.0366 | 0.0189 | 0.0220 | 0.0297 | 0.0235 | 1.86 |
| K a | 0.3574 | 0.9466 | 0.7893 | 0.0174 | 0.0306 | 0.0427 | 0.0302 | 2.39 |
| Rb a | 0.3440 | 0.5020 | 0.8597 | 0.0178 | 0.0246 | 0.0340 | 0.0255 | 2.01 |
| Rb a | 0.4479 | 0.3418 | 0.6496 | 0.0198 | 0.0243 | 0.0409 | 0.0283 | 2.24 |
| Rb a | 0.8762 | 0.7087 | 0.7395 | 0.0203 | 0.0221 | 0.0473 | 0.0299 | 2.36 |
| Rb a | 0.9182 | 0.7458 | 0.9716 | 0.0157 | 0.0242 | 0.0278 | 0.0226 | 1.78 |
| Rb a | 0.0495 | 0.5375 | 0.5518 | 0.0159 | 0.0301 | 0.0816 | 0.0425 | 3.36 |
| Rb a | 0.0512 | 0.0784 | 0.5858 | 0.0160 | 0.0205 | 0.0284 | 0.0216 | 1.71 |
| Au a | 0.0057 | 0.1498 | 0.3026 | 0.0124 | 0.0197 | 0.0377 | 0.0233 | 1.84 |
| Au a | 0.3906 | 0.5159 | 0.2519 | 0.0105 | 0.0128 | 0.0208 | 0.0147 | 1.16 |
| Au a | 0.6793 | 0.3321 | 0.2854 | 0.0091 | 0.0120 | 0.0226 | 0.0146 | 1.15 |
| Au a | 0.3792 | 0.2792 | 0.2168 | 0.0102 | 0.0126 | 0.0203 | 0.0144 | 1.13 |
| Au a | 0.0188 | 0.4284 | 0.2920 | 0.0109 | 0.0155 | 0.0217 | 0.0160 | 1.26 |
| Au a | 0.0443 | 0.3221 | 0.1461 | 0.0109 | 0.0151 | 0.0212 | 0.0157 | 1.24 |
| Au a | 0.7573 | 0.1689 | 0.1546 | 0.0115 | 0.0136 | 0.0295 | 0.0182 | 1.44 |
| Hg a | 0.7191 | 0.9258 | 0.1725 | 0.0108 | 0.0185 | 0.0293 | 0.0195 | 1.54 |
| Hg a | 0.9281 | 0.0769 | 0.0254 | 0.0120 | 0.0193 | 0.0231 | 0.0181 | 1.43 |
| Hg a | 0.2838 | 0.3139 | 0.3928 | 0.0122 | 0.0208 | 0.0256 | 0.0195 | 1.54 |
| Hg a | 0.2462 | 0.0747 | 0.1783 | 0.0108 | 0.0238 | 0.0326 | 0.0224 | 1.77 |
| Hg a | 0.3264 | 0.4918 | 0.0874 | 0.0120 | 0.0182 | 0.0408 | 0.0237 | 1.87 |
| Hg a | 0.7713 | 0.5874 | 0.1920 | 0.0099 | 0.0175 | 0.0230 | 0.0168 | 1.33 |
| Hg a | 0.5640 | 0.0817 | 0.3182 | 0.0108 | 0.0187 | 0.0290 | 0.0195 | 1.54 |
| Tl a | 0.4552 | 0.6772 | 0.6440 | 0.0132 | 0.0166 | 0.0195 | 0.0164 | 1.30 |
| Tl a | 0.8155 | 0.0308 | 0.7990 | 0.0131 | 0.0153 | 0.0180 | 0.0155 | 1.22 |
| Tl a | 0.1842 | 0.7256 | 0.2634 | 0.0103 | 0.0187 | 0.0303 | 0.0198 | 1.56 |
| Tl a | 0.8389 | 0.3920 | 0.0177 | 0.0107 | 0.0183 | 0.0213 | 0.0168 | 1.32 |
| Tl a | 0.7463 | 0.3433 | 0.4444 | 0.0147 | 0.0161 | 0.0230 | 0.0179 | 1.42 |
| Tl a | 0.8996 | 0.3489 | 0.8096 | 0.0219 | 0.0287 | 0.0361 | 0.0289 | 2.28 |

| T (K) | Mean U of F | Mean U of K | Mean U of Rb | Mean U of Au | Mean U of Hg | Mean U of Tl |
| --- | --- | --- | --- | --- | --- | --- |
| 0 | 0.0054 | 0.0041 | 0.0031 | 0.0014 | 0.0016 | 0.0016 |
| 100 | 0.0108 | 0.0097 | 0.0099 | 0.0057 | 0.0068 | 0.0066 |
| 200 | 0.0190 | 0.0179 | 0.0191 | 0.0112 | 0.0134 | 0.0129 |
| 300 | 0.0277 | 0.0264 | 0.0284 | 0.0167 | 0.0199 | 0.0192 |
| 400 | 0.0365 | 0.0350 | 0.0378 | 0.0222 | 0.0266 | 0.0256 |
| 600 | 0.0543 | 0.0523 | 0.0566 | 0.0333 | 0.0398 | 0.0383 |
| 900 | 0.0812 | 0.0784 | 0.0848 | 0.0499 | 0.0597 | 0.0574 |

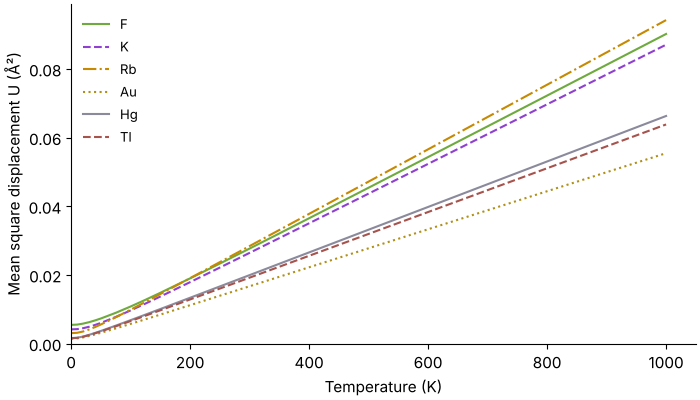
The harmonic mean square displacement along one direction in S57, averaged over directions and over each element's atoms. What remains at 0 K is zero-point motion.

#### The strongest X-ray line, worked through

For 0 0 1, d = 16.1108 Å, so 2θ = 5.48° and sin θ/λ = 0.0310 per Å. Each element's sum is over its atoms in the calculated cell of 64, and holds their phases and thermal factors.

| Element | f (electrons) | Sum, real part | Imaginary part |
| --- | --- | --- | --- |
| F | 8.93 | −0.722 | −4.525 |
| K | 18.66 | −0.660 | −0.639 |
| Rb | 36.56 | −0.838 | −3.580 |
| Au | 78.56 | 0.560 | 6.476 |
| Hg | 79.54 | 1.899 | 4.925 |
| Tl | 80.50 | 0.021 | −1.219 |

Adding f times each sum gives |F| = 636.4 electrons. The line's strength is |F|² times the number of equivalent reflections, 2, times the Lorentz and polarisation factor (1 + cos²2θ)/(sin²θ·cos θ) = 871.9. Neutrons have the same form without the factor 1 + cos²2θ.

#### Lines

From 2θ = 3.1° to 70°, 503 distinct reflections reach 1% of the strongest for X-rays or for neutrons. These are the 150 strongest. Reflections that overlap are listed apart.

| h k l | d (Å) | 2θ (°) | Equivalents | X-ray F (electrons) | X-ray strength (strongest = 100) | Neutron F (fm) | Neutron strength (strongest = 100) |
| --- | --- | --- | --- | --- | --- | --- | --- |
| 0 0 1 | 16.1108 | 5.48 | 2 | 636.4 | 100.0 | 50.5 | 100.0 |
| 0 1 0 | 10.8351 | 8.15 | 2 | 444.1 | 21.9 | 19.5 | 6.7 |
| 0 1 1 | 10.3354 | 8.55 | 2 | 243.0 | 6.0 | 9.1 | 1.3 |
| 0 1 −1 | 8.0635 | 10.96 | 2 | 352.1 | 7.6 | 25.8 | 6.5 |
| 0 0 2 | 8.0554 | 10.97 | 2 | 451.9 | 12.5 | 26.1 | 6.7 |
| 0 1 2 | 7.4722 | 11.83 | 2 | 156.7 | 1.3 | 19.7 | 3.3 |
| 1 1 1 | 6.1181 | 14.47 | 2 | 128.7 | 0.6 | 33.0 | 6.2 |
| 1 0 −1 | 5.8548 | 15.12 | 2 | 273.8 | 2.4 | 39.6 | 8.2 |
| 0 1 −2 | 5.7786 | 15.32 | 2 | 165.8 | 0.9 | 58.3 | 17.3 |
| 0 2 1 | 5.5984 | 15.82 | 2 | 172.0 | 0.9 | 36.8 | 6.5 |
| 1 1 −1 | 5.0415 | 17.58 | 2 | 83.8 | 0.2 | 34.5 | 4.6 |
| −1 1 2 | 4.5695 | 19.41 | 2 | 160.3 | 0.5 | 31.7 | 3.2 |
| 1 2 2 | 4.4659 | 19.86 | 2 | 220.6 | 0.9 | 32.8 | 3.3 |
| 1 1 −2 | 4.1806 | 21.24 | 2 | 153.5 | 0.4 | 39.7 | 4.2 |
| −1 2 1 | 4.0846 | 21.74 | 2 | 244.5 | 0.9 | 47.8 | 5.8 |
| 0 2 −2 | 4.0318 | 22.03 | 2 | 267.1 | 1.0 | 41.5 | 4.3 |
| 1 1 4 | 3.9054 | 22.75 | 2 | 286.9 | 1.1 | 59.8 | 8.4 |
| 0 3 0 | 3.6117 | 24.63 | 2 | 441.1 | 2.3 | 52.2 | 5.5 |
| 0 3 3 | 3.4451 | 25.84 | 2 | 525.8 | 2.9 | 68.1 | 8.5 |
| 2 0 1 | 3.4238 | 26.00 | 2 | 589.7 | 3.6 | 75.8 | 10.4 |
| 2 1 1 | 3.3691 | 26.43 | 2 | 255.6 | 0.7 | 42.9 | 3.2 |
| 0 1 5 | 3.3372 | 26.69 | 2 | 361.0 | 1.3 | 64.2 | 7.1 |
| 2 1 2 | 3.3326 | 26.73 | 2 | 421.4 | 1.7 | 52.1 | 4.7 |
| 1 3 3 | 3.2918 | 27.07 | 2 | 437.8 | 1.8 | 64.6 | 7.0 |
| 2 1 0 | 3.2640 | 27.30 | 2 | 250.0 | 0.6 | 54.1 | 4.8 |
| 1 1 5 | 3.2629 | 27.31 | 2 | 565.1 | 3.0 | 68.3 | 7.7 |
| −1 1 4 | 3.2493 | 27.43 | 2 | 640.7 | 3.8 | 94.5 | 14.6 |
| 2 1 3 | 3.1673 | 28.15 | 2 | 380.7 | 1.3 | 80.9 | 10.2 |
| −1 3 1 | 3.1485 | 28.32 | 2 | 414.3 | 1.5 | 57.1 | 5.0 |
| 0 3 4 | 3.1281 | 28.51 | 2 | 379.8 | 1.2 | 53.6 | 4.4 |
| 1 −3 0 | 3.1198 | 28.59 | 2 | 445.8 | 1.7 | 46.1 | 3.2 |
| 2 0 3 | 3.1173 | 28.61 | 2 | 598.0 | 3.0 | 64.7 | 6.3 |
| 2 2 2 | 3.0590 | 29.17 | 2 | 217.0 | 0.4 | 51.8 | 3.9 |
| 1 3 4 | 3.0582 | 29.18 | 2 | 399.0 | 1.3 | 58.6 | 5.0 |
| −1 2 4 | 3.0208 | 29.55 | 2 | 220.3 | 0.4 | 54.8 | 4.3 |
| 1 3 −1 | 3.0043 | 29.71 | 2 | 490.3 | 1.9 | 59.8 | 5.0 |
| −1 3 3 | 2.8837 | 30.99 | 2 | 449.5 | 1.4 | 97.1 | 12.3 |
| 2 −1 3 | 2.8494 | 31.37 | 2 | 252.4 | 0.4 | 61.4 | 4.8 |
| 1 −1 5 | 2.8091 | 31.83 | 2 | 238.8 | 0.4 | 60.0 | 4.4 |
| 2 1 −2 | 2.7895 | 32.06 | 2 | 265.1 | 0.5 | 51.6 | 3.2 |
| 1 −3 2 | 2.7778 | 32.20 | 2 | 383.6 | 1.0 | 57.3 | 4.0 |
| −2 2 1 | 2.7524 | 32.50 | 2 | 297.4 | 0.6 | 71.6 | 6.1 |
| 2 2 −1 | 2.7401 | 32.65 | 2 | 588.7 | 2.2 | 96.2 | 10.9 |
| 1 3 −2 | 2.7249 | 32.84 | 2 | 340.1 | 0.7 | 53.6 | 3.4 |
| 1 0 −5 | 2.7231 | 32.86 | 2 | 228.7 | 0.3 | 53.8 | 3.4 |
| 2 3 2 | 2.6657 | 33.59 | 2 | 498.3 | 1.5 | 113.9 | 14.5 |
| 1 4 3 | 2.6581 | 33.69 | 2 | 363.3 | 0.8 | 97.6 | 10.6 |
| 2 1 5 | 2.6529 | 33.76 | 2 | 213.3 | 0.3 | 60.4 | 4.0 |
| 2 3 3 | 2.6320 | 34.03 | 2 | 405.2 | 1.0 | 73.7 | 5.9 |
| −2 1 3 | 2.6282 | 34.09 | 2 | 410.0 | 1.0 | 69.2 | 5.2 |
| 2 −1 4 | 2.6123 | 34.30 | 2 | 218.5 | 0.3 | 77.6 | 6.5 |
| 2 0 5 | 2.5706 | 34.87 | 2 | 340.0 | 0.6 | 59.9 | 3.7 |
| 1 −3 3 | 2.5434 | 35.26 | 2 | 422.4 | 1.0 | 59.7 | 3.7 |
| 2 2 −2 | 2.5208 | 35.59 | 2 | 340.5 | 0.6 | 68.0 | 4.6 |
| 2 1 −3 | 2.5206 | 35.59 | 2 | 172.4 | 0.2 | 79.6 | 6.4 |
| −1 4 1 | 2.5091 | 35.76 | 2 | 482.8 | 1.2 | 71.3 | 5.1 |
| 1 3 6 | 2.5054 | 35.81 | 2 | 294.8 | 0.5 | 86.7 | 7.5 |
| 2 −2 3 | 2.4964 | 35.95 | 2 | 417.7 | 0.9 | 85.7 | 7.3 |
| 0 2 −5 | 2.4963 | 35.95 | 2 | 215.1 | 0.2 | 72.1 | 5.1 |
| 0 3 6 | 2.4907 | 36.03 | 2 | 386.0 | 0.8 | 85.3 | 7.1 |
| −1 3 5 | 2.4222 | 37.09 | 2 | 319.9 | 0.5 | 72.3 | 4.9 |
| −1 4 3 | 2.4098 | 37.28 | 2 | 272.7 | 0.4 | 69.1 | 4.4 |
| 0 4 5 | 2.4083 | 37.31 | 2 | 342.9 | 0.6 | 72.6 | 4.9 |
| 1 4 5 | 2.4078 | 37.32 | 2 | 505.6 | 1.2 | 74.4 | 5.1 |
| 0 3 −4 | 2.3945 | 37.53 | 2 | 478.9 | 1.1 | 94.9 | 8.2 |
| −2 1 4 | 2.3882 | 37.63 | 2 | 326.0 | 0.5 | 99.5 | 9.0 |
| 2 3 −1 | 2.3831 | 37.72 | 2 | 818.0 | 3.1 | 117.1 | 12.4 |
| 2 0 −4 | 2.3827 | 37.72 | 2 | 471.2 | 1.0 | 91.6 | 7.6 |
| 0 1 7 | 2.3821 | 37.73 | 2 | 487.9 | 1.1 | 60.5 | 3.3 |
| 1 −4 1 | 2.3816 | 37.74 | 2 | 595.7 | 1.6 | 125.1 | 14.1 |
| 1 2 7 | 2.3776 | 37.81 | 2 | 365.3 | 0.6 | 100.0 | 9.0 |
| 2 −3 1 | 2.3627 | 38.05 | 2 | 252.7 | 0.3 | 73.9 | 4.9 |
| 2 2 6 | 2.3594 | 38.11 | 2 | 324.3 | 0.5 | 74.5 | 4.9 |
| 2 −2 4 | 2.3135 | 38.90 | 2 | 439.3 | 0.8 | 122.1 | 12.8 |
| 1 −3 4 | 2.3108 | 38.94 | 2 | 584.0 | 1.5 | 77.3 | 5.1 |
| 1 0 7 | 2.3084 | 38.99 | 2 | 647.8 | 1.8 | 103.8 | 9.2 |
| 2 2 −3 | 2.2986 | 39.16 | 2 | 489.4 | 1.0 | 110.9 | 10.4 |
| −1 4 4 | 2.2915 | 39.29 | 2 | 615.3 | 1.6 | 74.8 | 4.7 |
| −2 2 4 | 2.2848 | 39.41 | 2 | 383.7 | 0.6 | 81.2 | 5.5 |
| 2 −3 2 | 2.2756 | 39.57 | 2 | 442.8 | 0.8 | 86.5 | 6.2 |
| 1 −4 2 | 2.2553 | 39.94 | 2 | 312.9 | 0.4 | 77.7 | 4.9 |
| 3 0 0 | 2.2466 | 40.11 | 2 | 330.7 | 0.4 | 84.0 | 5.7 |
| 1 4 −2 | 2.2418 | 40.19 | 2 | 444.2 | 0.8 | 90.1 | 6.5 |
| 1 4 6 | 2.2387 | 40.25 | 2 | 354.5 | 0.5 | 97.9 | 7.7 |
| −2 3 3 | 2.2345 | 40.33 | 2 | 243.2 | 0.2 | 71.4 | 4.1 |
| 2 4 4 | 2.2329 | 40.36 | 2 | 343.3 | 0.5 | 64.3 | 3.3 |
| 0 4 6 | 2.2208 | 40.59 | 2 | 522.5 | 1.1 | 105.2 | 8.8 |
| 2 3 −2 | 2.2180 | 40.64 | 2 | 544.1 | 1.2 | 85.0 | 5.7 |
| 3 −1 1 | 2.1944 | 41.10 | 2 | 490.8 | 0.9 | 71.0 | 3.9 |
| 0 2 −6 | 2.1880 | 41.23 | 2 | 183.1 | 0.1 | 82.4 | 5.2 |
| 3 0 −1 | 2.1724 | 41.54 | 2 | 429.7 | 0.7 | 64.8 | 3.2 |
| 0 5 0 | 2.1670 | 41.64 | 2 | 576.9 | 1.2 | 141.9 | 15.2 |
| 1 −2 6 | 2.1628 | 41.73 | 2 | 304.4 | 0.3 | 72.3 | 3.9 |
| 2 −3 3 | 2.1577 | 41.83 | 2 | 293.3 | 0.3 | 76.7 | 4.4 |
| 2 4 5 | 2.1487 | 42.01 | 2 | 554.8 | 1.1 | 94.0 | 6.6 |
| 2 0 −5 | 2.1446 | 42.10 | 2 | 638.7 | 1.5 | 125.9 | 11.8 |
| 0 3 −5 | 2.1412 | 42.17 | 2 | 473.1 | 0.8 | 72.0 | 3.8 |
| 0 1 −7 | 2.1400 | 42.20 | 2 | 184.6 | 0.1 | 87.0 | 5.6 |
| 2 −2 5 | 2.1276 | 42.45 | 2 | 432.6 | 0.7 | 76.1 | 4.2 |
| −3 1 1 | 2.1249 | 42.51 | 2 | 489.2 | 0.9 | 123.8 | 11.2 |
| −2 3 4 | 2.1090 | 42.85 | 2 | 303.5 | 0.3 | 72.0 | 3.7 |
| 1 2 8 | 2.1065 | 42.90 | 2 | 198.2 | 0.1 | 69.8 | 3.5 |
| 1 −3 5 | 2.0958 | 43.13 | 2 | 439.8 | 0.7 | 94.3 | 6.3 |
| 1 5 0 | 2.0934 | 43.18 | 2 | 439.2 | 0.7 | 86.3 | 5.3 |
| 0 1 8 | 2.0805 | 43.46 | 2 | 391.8 | 0.5 | 68.2 | 3.3 |
| 3 0 −2 | 2.0700 | 43.69 | 2 | 285.3 | 0.3 | 94.6 | 6.2 |
| 3 1 5 | 2.0660 | 43.78 | 2 | 390.8 | 0.5 | 102.7 | 7.3 |
| 2 3 7 | 2.0589 | 43.94 | 2 | 361.7 | 0.4 | 71.6 | 3.5 |
| 2 1 −5 | 2.0486 | 44.17 | 2 | 422.4 | 0.6 | 83.0 | 4.7 |
| 2 4 6 | 2.0399 | 44.37 | 2 | 484.7 | 0.8 | 87.6 | 5.2 |
| 3 2 5 | 2.0381 | 44.41 | 2 | 395.9 | 0.5 | 81.1 | 4.4 |
| 0 4 7 | 2.0378 | 44.42 | 2 | 495.9 | 0.8 | 108.9 | 8.0 |
| −1 5 3 | 2.0362 | 44.46 | 2 | 244.1 | 0.2 | 76.0 | 3.9 |
| 1 −5 0 | 2.0339 | 44.51 | 2 | 456.1 | 0.7 | 89.0 | 5.3 |
| 3 1 −2 | 2.0251 | 44.71 | 2 | 265.8 | 0.2 | 73.1 | 3.6 |
| 3 −1 4 | 2.0213 | 44.80 | 2 | 427.1 | 0.6 | 93.8 | 5.9 |
| 0 0 8 | 2.0139 | 44.98 | 2 | 506.6 | 0.8 | 94.9 | 6.0 |
| 1 2 −6 | 2.0080 | 45.12 | 2 | 383.0 | 0.5 | 80.8 | 4.3 |
| 3 3 4 | 2.0061 | 45.16 | 2 | 528.3 | 0.9 | 128.4 | 10.8 |
| 1 5 −1 | 1.9985 | 45.34 | 2 | 294.0 | 0.3 | 79.6 | 4.1 |
| −1 3 7 | 1.9942 | 45.45 | 2 | 189.7 | 0.1 | 82.6 | 4.4 |
| 1 −4 4 | 1.9600 | 46.28 | 2 | 341.2 | 0.3 | 87.9 | 4.9 |
| 1 1 −7 | 1.9531 | 46.46 | 2 | 388.8 | 0.4 | 72.2 | 3.3 |
| 3 0 −3 | 1.9516 | 46.49 | 2 | 265.6 | 0.2 | 79.8 | 4.0 |
| 2 −2 6 | 1.9510 | 46.51 | 2 | 420.2 | 0.5 | 97.6 | 5.9 |
| 3 3 5 | 1.9455 | 46.65 | 2 | 454.9 | 0.6 | 91.5 | 5.2 |
| 2 4 −2 | 1.9382 | 46.84 | 2 | 389.1 | 0.4 | 105.3 | 6.8 |
| 1 −1 8 | 1.9031 | 47.75 | 2 | 450.4 | 0.6 | 90.0 | 4.8 |
| 0 1 −8 | 1.8927 | 48.03 | 2 | 268.2 | 0.2 | 76.8 | 3.5 |
| 1 5 −2 | 1.8888 | 48.14 | 2 | 457.5 | 0.6 | 107.4 | 6.8 |
| 3 3 −1 | 1.8719 | 48.60 | 2 | 519.6 | 0.7 | 110.7 | 7.1 |
| 0 4 8 | 1.8680 | 48.71 | 2 | 488.3 | 0.6 | 99.5 | 5.7 |
| 3 −3 0 | 1.8666 | 48.75 | 2 | 479.6 | 0.6 | 88.9 | 4.6 |
| 3 3 6 | 1.8645 | 48.80 | 2 | 445.1 | 0.5 | 108.1 | 6.7 |
| −3 3 1 | 1.8514 | 49.17 | 2 | 344.5 | 0.3 | 98.3 | 5.5 |
| 0 6 1 | 1.8492 | 49.24 | 2 | 181.8 | 0.1 | 76.7 | 3.3 |
| 3 2 7 | 1.8217 | 50.03 | 2 | 390.9 | 0.4 | 85.0 | 4.0 |
| 1 −4 5 | 1.8146 | 50.24 | 2 | 529.9 | 0.7 | 78.6 | 3.4 |
| −3 3 2 | 1.8131 | 50.28 | 2 | 349.3 | 0.3 | 78.7 | 3.4 |
| 0 6 5 | 1.7883 | 51.03 | 2 | 408.7 | 0.4 | 93.5 | 4.7 |
| −1 6 3 | 1.7482 | 52.29 | 2 | 392.7 | 0.3 | 85.1 | 3.7 |
| 0 2 −8 | 1.7440 | 52.42 | 2 | 263.9 | 0.2 | 84.9 | 3.7 |
| 2 6 2 | 1.7037 | 53.76 | 2 | 508.3 | 0.5 | 95.6 | 4.5 |
| 4 −1 1 | 1.6671 | 55.04 | 2 | 353.7 | 0.2 | 104.7 | 5.2 |
| 4 0 4 | 1.6643 | 55.14 | 2 | 529.0 | 0.6 | 93.9 | 4.2 |
| 1 0 −9 | 1.6579 | 55.37 | 2 | 353.3 | 0.2 | 98.5 | 4.5 |
| −2 6 4 | 1.5306 | 60.43 | 2 | 497.9 | 0.4 | 119.4 | 5.8 |
| 1 3 −8 | 1.5078 | 61.44 | 2 | 443.3 | 0.3 | 120.8 | 5.8 |
| −2 1 9 | 1.5012 | 61.75 | 2 | 283.7 | 0.1 | 90.9 | 3.3 |
| 1 3 −9 | 1.3899 | 67.31 | 2 | 569.8 | 0.4 | 100.8 | 3.5 |

### Limits

As a test, six supercells were drawn from the harmonic phonons' own distribution of displacements, with zero-point motion. This is the rms force that the harmonic constants miss in them, as a share of the whole, at the first of 100, 300 and 600 K where it passes 40%. The test's supercell is smaller than the phonons', and has harmonic constants of its own. A large share need not shift an element's mean frequency much.

| T (K) | All atoms of S57 | F | K | Rb | Au | Hg | Tl |
| --- | --- | --- | --- | --- | --- | --- | --- |
| 300 | 44% | 44% | 49% | 45% | 42% | 46% | 40% |

Texture, absorption, anomalous scattering and diffuse scattering are left out. The peaks' angles have no error bar, since the learned potential's relaxed structure is too far from DFT's for their lines to be compared. Neutrons are strongly absorbed by natural Hg, and that absorption is left out. For these phonons DFT's structure of S57 was relaxed afresh in the learned potential, which changed it by 0.9% in volume and up to 0.61 Å in an atom's place. Only the thermal motion and expansion come from the result, which can differ from the search's structure too. In S57 44% of the rms force at 300 K isn't harmonic, so its values at that temperature and above are rough. No separate long-range electric term is added to the phonons, so the splitting of longitudinal from transverse optical modes is missing at Γ and rough near it.

## Local structure and the atoms' vibrations of polymorph S57

The phonons here are calculated in the learned interatomic potential that was used for the structure search.

Total scattering and X-ray absorption fine structure see distances between atoms, blurred by vibration. Neighbours tend to move together, so the blur is less than their separate motions would give. For two atoms joined by the unit vector d, the mean square relative displacement is σ² = d·U₁·d + d·U₂·d − 2⟨(d·u₁)(d·u₂)⟩, where U is an atom's own mean square displacement and the last term is summed over all the phonons with their phases.

### Polymorph S57

The phonons are the learned potential's, from a supercell of 2176 atoms and a mesh of 10×6×4 wave vectors. Distances are those of its static structure, with no thermal expansion.

#### Near contacts

Each row is a set of contacts that symmetry makes equal, in the first shell of its two elements. Two elements are listed if their shortest distance is within 1.25 times the larger of their nearest-neighbour distances. A shell ends at the widest gap in their distances that begins within 1.35 times the shortest. σ² is in Å². The last column is the share of the two atoms' separate motion at 300 K that their moving together removes.

| Pair | Length (Å) | In the primitive cell | σ² at 20 K | σ² at 100 K | σ² at 200 K | σ² at 300 K | σ² at 450 K | σ² at 600 K | Correlation |
| --- | --- | --- | --- | --- | --- | --- | --- | --- | --- |
| K–F | 2.436 | 1 | 0.0043 | 0.0048 | 0.0064 | 0.0084 | 0.0118 | 0.0153 | 75% |
| K–F | 2.468 | 1 | 0.0050 | 0.0054 | 0.0072 | 0.0096 | 0.0136 | 0.0178 | 79% |
| K–F | 2.524 | 1 | 0.0054 | 0.0061 | 0.0085 | 0.0115 | 0.0164 | 0.0215 | 70% |
| K–F | 2.528 | 1 | 0.0055 | 0.0062 | 0.0087 | 0.0118 | 0.0169 | 0.0221 | 69% |
| K–F | 2.530 | 1 | 0.0053 | 0.0061 | 0.0085 | 0.0115 | 0.0165 | 0.0215 | 72% |
| K–F | 2.533 | 1 | 0.0055 | 0.0062 | 0.0087 | 0.0118 | 0.0169 | 0.0221 | 69% |
| K–F | 2.541 | 1 | 0.0053 | 0.0061 | 0.0086 | 0.0118 | 0.0168 | 0.0220 | 65% |
| K–F | 2.541 | 1 | 0.0053 | 0.0061 | 0.0086 | 0.0117 | 0.0167 | 0.0218 | 70% |
| K–F | 2.559 | 1 | 0.0059 | 0.0067 | 0.0097 | 0.0133 | 0.0190 | 0.0250 | 69% |
| K–F | 2.563 | 1 | 0.0060 | 0.0071 | 0.0104 | 0.0144 | 0.0207 | 0.0272 | 70% |
| K–F | 2.573 | 1 | 0.0058 | 0.0069 | 0.0100 | 0.0138 | 0.0199 | 0.0262 | 70% |
| K–F | 2.577 | 1 | 0.0064 | 0.0075 | 0.0111 | 0.0154 | 0.0222 | 0.0292 | 75% |
| K–F | 2.588 | 1 | 0.0060 | 0.0069 | 0.0100 | 0.0138 | 0.0199 | 0.0261 | 65% |
| K–F | 2.592 | 1 | 0.0060 | 0.0071 | 0.0103 | 0.0142 | 0.0204 | 0.0269 | 62% |
| K–F | 2.597 | 1 | 0.0069 | 0.0082 | 0.0123 | 0.0173 | 0.0250 | 0.0330 | 68% |
| K–F | 2.602 | 1 | 0.0063 | 0.0074 | 0.0108 | 0.0150 | 0.0217 | 0.0285 | 71% |
| K–F | 2.605 | 1 | 0.0065 | 0.0083 | 0.0128 | 0.0179 | 0.0261 | 0.0344 | 67% |
| K–F | 2.640 | 1 | 0.0069 | 0.0087 | 0.0134 | 0.0188 | 0.0273 | 0.0360 | 62% |
| K–F | 2.649 | 1 | 0.0072 | 0.0089 | 0.0138 | 0.0195 | 0.0283 | 0.0374 | 59% |
| K–F | 2.653 | 1 | 0.0076 | 0.0101 | 0.0161 | 0.0229 | 0.0336 | 0.0443 | 61% |
| K–F | 2.672 | 1 | 0.0085 | 0.0115 | 0.0188 | 0.0269 | 0.0395 | 0.0523 | 63% |
| K–F | 2.673 | 1 | 0.0078 | 0.0100 | 0.0158 | 0.0224 | 0.0328 | 0.0433 | 59% |
| K–F | 2.680 | 1 | 0.0073 | 0.0099 | 0.0160 | 0.0227 | 0.0332 | 0.0439 | 47% |
| K–F | 2.689 | 1 | 0.0068 | 0.0102 | 0.0169 | 0.0241 | 0.0354 | 0.0468 | 45% |
| K–F | 2.698 | 1 | 0.0081 | 0.0111 | 0.0180 | 0.0257 | 0.0378 | 0.0499 | 47% |
| K–F | 2.700 | 1 | 0.0061 | 0.0086 | 0.0137 | 0.0194 | 0.0283 | 0.0373 | 38% |
| K–F | 2.701 | 1 | 0.0088 | 0.0122 | 0.0201 | 0.0289 | 0.0425 | 0.0563 | 56% |
| K–F | 2.721 | 1 | 0.0078 | 0.0111 | 0.0181 | 0.0260 | 0.0381 | 0.0504 | 47% |
| K–F | 2.823 | 1 | 0.0093 | 0.0175 | 0.0312 | 0.0456 | 0.0676 | 0.0897 | 21% |
| K–F | 2.848 | 1 | 0.0098 | 0.0171 | 0.0302 | 0.0440 | 0.0651 | 0.0864 | 19% |
| K–F | 2.849 | 1 | 0.0135 | 0.0244 | 0.0444 | 0.0653 | 0.0971 | 0.1290 | 26% |
| K–F | 2.849 | 1 | 0.0112 | 0.0200 | 0.0357 | 0.0523 | 0.0775 | 0.1030 | 24% |
| K–F | 2.856 | 1 | 0.0117 | 0.0198 | 0.0352 | 0.0515 | 0.0764 | 0.1014 | 30% |
| K–F | 2.859 | 1 | 0.0106 | 0.0200 | 0.0360 | 0.0528 | 0.0783 | 0.1040 | 18% |
| K–F | 2.860 | 1 | 0.0105 | 0.0168 | 0.0294 | 0.0428 | 0.0633 | 0.0840 | 30% |
| K–F | 2.895 | 1 | 0.0131 | 0.0247 | 0.0451 | 0.0663 | 0.0986 | 0.1311 | 18% |
| K–F | 2.898 | 1 | 0.0143 | 0.0308 | 0.0572 | 0.0845 | 0.1258 | 0.1674 | 5% |
| K–F | 2.911 | 1 | 0.0117 | 0.0230 | 0.0419 | 0.0616 | 0.0916 | 0.1217 | −1% |
| K–F | 2.932 | 1 | 0.0140 | 0.0272 | 0.0500 | 0.0737 | 0.1096 | 0.1458 | 8% |
| K–F | 2.970 | 1 | 0.0097 | 0.0188 | 0.0337 | 0.0493 | 0.0731 | 0.0971 | 1% |
| K–F | 3.023 | 1 | 0.0146 | 0.0301 | 0.0557 | 0.0823 | 0.1226 | 0.1631 | −3% |
| Rb–F | 2.652 | 1 | 0.0048 | 0.0059 | 0.0087 | 0.0120 | 0.0173 | 0.0228 | 73% |
| Rb–F | 2.657 | 1 | 0.0052 | 0.0063 | 0.0094 | 0.0131 | 0.0190 | 0.0250 | 72% |
| Rb–F | 2.668 | 1 | 0.0053 | 0.0063 | 0.0094 | 0.0131 | 0.0190 | 0.0249 | 71% |
| Rb–F | 2.673 | 1 | 0.0049 | 0.0060 | 0.0090 | 0.0125 | 0.0181 | 0.0238 | 72% |
| Rb–F | 2.687 | 1 | 0.0055 | 0.0067 | 0.0101 | 0.0142 | 0.0205 | 0.0271 | 68% |
| Rb–F | 2.707 | 1 | 0.0056 | 0.0069 | 0.0105 | 0.0147 | 0.0213 | 0.0281 | 66% |
| Rb–F | 2.718 | 1 | 0.0053 | 0.0072 | 0.0115 | 0.0162 | 0.0236 | 0.0311 | 64% |
| Rb–F | 2.732 | 1 | 0.0062 | 0.0081 | 0.0128 | 0.0182 | 0.0266 | 0.0351 | 70% |
| Rb–F | 2.749 | 1 | 0.0064 | 0.0083 | 0.0133 | 0.0189 | 0.0276 | 0.0365 | 68% |
| Rb–F | 2.751 | 1 | 0.0059 | 0.0076 | 0.0120 | 0.0170 | 0.0247 | 0.0327 | 61% |
| Rb–F | 2.752 | 1 | 0.0061 | 0.0075 | 0.0117 | 0.0165 | 0.0240 | 0.0317 | 62% |
| Rb–F | 2.757 | 1 | 0.0059 | 0.0077 | 0.0121 | 0.0172 | 0.0250 | 0.0330 | 53% |
| Rb–F | 2.774 | 1 | 0.0060 | 0.0082 | 0.0132 | 0.0188 | 0.0275 | 0.0363 | 58% |
| Rb–F | 2.776 | 1 | 0.0050 | 0.0076 | 0.0124 | 0.0176 | 0.0257 | 0.0339 | 53% |
| Rb–F | 2.791 | 1 | 0.0069 | 0.0098 | 0.0162 | 0.0233 | 0.0343 | 0.0454 | 62% |
| Rb–F | 2.792 | 1 | 0.0067 | 0.0091 | 0.0148 | 0.0211 | 0.0309 | 0.0409 | 62% |
| Rb–F | 2.795 | 1 | 0.0062 | 0.0084 | 0.0135 | 0.0192 | 0.0281 | 0.0372 | 52% |
| Rb–F | 2.803 | 1 | 0.0069 | 0.0097 | 0.0160 | 0.0230 | 0.0338 | 0.0447 | 54% |
| Rb–F | 2.825 | 1 | 0.0076 | 0.0109 | 0.0184 | 0.0265 | 0.0390 | 0.0517 | 64% |
| Rb–F | 2.826 | 1 | 0.0064 | 0.0097 | 0.0161 | 0.0231 | 0.0339 | 0.0449 | 49% |
| Rb–F | 2.834 | 1 | 0.0070 | 0.0109 | 0.0184 | 0.0266 | 0.0392 | 0.0520 | 62% |
| Rb–F | 2.837 | 1 | 0.0074 | 0.0107 | 0.0180 | 0.0260 | 0.0383 | 0.0507 | 59% |
| Rb–F | 2.838 | 1 | 0.0076 | 0.0110 | 0.0186 | 0.0268 | 0.0395 | 0.0524 | 54% |
| Rb–F | 2.839 | 1 | 0.0078 | 0.0117 | 0.0201 | 0.0290 | 0.0429 | 0.0568 | 53% |
| Rb–F | 2.841 | 1 | 0.0071 | 0.0115 | 0.0198 | 0.0286 | 0.0423 | 0.0560 | 49% |
| Rb–F | 2.850 | 1 | 0.0066 | 0.0099 | 0.0166 | 0.0239 | 0.0352 | 0.0466 | 48% |
| Rb–F | 2.856 | 1 | 0.0077 | 0.0113 | 0.0192 | 0.0277 | 0.0409 | 0.0542 | 49% |
| Rb–F | 2.861 | 1 | 0.0075 | 0.0118 | 0.0203 | 0.0294 | 0.0434 | 0.0575 | 44% |
| Rb–F | 2.873 | 1 | 0.0076 | 0.0113 | 0.0191 | 0.0276 | 0.0407 | 0.0539 | 43% |
| Rb–F | 2.879 | 1 | 0.0079 | 0.0115 | 0.0194 | 0.0281 | 0.0414 | 0.0548 | 47% |
| Rb–F | 2.903 | 1 | 0.0085 | 0.0132 | 0.0229 | 0.0333 | 0.0492 | 0.0653 | 42% |
| Rb–F | 2.909 | 1 | 0.0081 | 0.0129 | 0.0223 | 0.0323 | 0.0478 | 0.0634 | 40% |
| Rb–F | 2.930 | 1 | 0.0080 | 0.0124 | 0.0212 | 0.0308 | 0.0455 | 0.0604 | 36% |
| Rb–F | 2.962 | 1 | 0.0085 | 0.0142 | 0.0248 | 0.0362 | 0.0536 | 0.0711 | 29% |
| Rb–F | 2.963 | 1 | 0.0074 | 0.0143 | 0.0255 | 0.0373 | 0.0553 | 0.0734 | 25% |
| Rb–F | 2.997 | 1 | 0.0087 | 0.0149 | 0.0262 | 0.0383 | 0.0567 | 0.0753 | 31% |
| Rb–F | 3.027 | 1 | 0.0124 | 0.0356 | 0.0678 | 0.1007 | 0.1503 | 0.2001 | 7% |
| Rb–F | 3.066 | 1 | 0.0092 | 0.0175 | 0.0316 | 0.0463 | 0.0687 | 0.0913 | 19% |
| Rb–F | 3.107 | 1 | 0.0100 | 0.0190 | 0.0344 | 0.0505 | 0.0751 | 0.0997 | 17% |
| Rb–F | 3.194 | 1 | 0.0134 | 0.0292 | 0.0547 | 0.0810 | 0.1209 | 0.1608 | −3% |
| Rb–F | 3.263 | 1 | 0.0146 | 0.0430 | 0.0826 | 0.1229 | 0.1836 | 0.2444 | −18% |
| Rb–F | 3.270 | 1 | 0.0105 | 0.0228 | 0.0422 | 0.0622 | 0.0926 | 0.1231 | −2% |
| Au–F | 2.134 | 1 | 0.0027 | 0.0029 | 0.0034 | 0.0043 | 0.0058 | 0.0074 | 86% |
| Hg–F | 2.078 | 1 | 0.0022 | 0.0023 | 0.0026 | 0.0031 | 0.0040 | 0.0051 | 88% |
| Hg–F | 2.140 | 1 | 0.0027 | 0.0028 | 0.0034 | 0.0043 | 0.0059 | 0.0075 | 85% |
| Hg–F | 2.153 | 1 | 0.0028 | 0.0029 | 0.0035 | 0.0044 | 0.0060 | 0.0077 | 87% |
| Hg–F | 2.165 | 1 | 0.0028 | 0.0030 | 0.0037 | 0.0047 | 0.0065 | 0.0084 | 91% |
| Hg–F | 2.189 | 1 | 0.0030 | 0.0033 | 0.0041 | 0.0053 | 0.0074 | 0.0096 | 80% |
| Hg–F | 2.209 | 1 | 0.0034 | 0.0037 | 0.0048 | 0.0063 | 0.0089 | 0.0116 | 82% |
| Hg–F | 2.219 | 1 | 0.0031 | 0.0034 | 0.0045 | 0.0058 | 0.0082 | 0.0106 | 83% |
| Hg–F | 2.223 | 1 | 0.0031 | 0.0034 | 0.0043 | 0.0056 | 0.0079 | 0.0102 | 86% |
| Hg–F | 2.255 | 1 | 0.0033 | 0.0038 | 0.0051 | 0.0068 | 0.0096 | 0.0125 | 85% |
| Hg–F | 2.278 | 1 | 0.0035 | 0.0040 | 0.0055 | 0.0074 | 0.0104 | 0.0136 | 76% |
| Hg–F | 2.280 | 1 | 0.0035 | 0.0039 | 0.0053 | 0.0070 | 0.0099 | 0.0129 | 75% |
| Hg–F | 2.325 | 1 | 0.0046 | 0.0055 | 0.0082 | 0.0113 | 0.0164 | 0.0215 | 73% |
| Hg–F | 2.326 | 1 | 0.0044 | 0.0054 | 0.0080 | 0.0110 | 0.0159 | 0.0209 | 73% |
| Hg–F | 2.358 | 1 | 0.0043 | 0.0051 | 0.0073 | 0.0101 | 0.0145 | 0.0190 | 78% |
| Hg–F | 2.387 | 1 | 0.0042 | 0.0057 | 0.0087 | 0.0122 | 0.0178 | 0.0234 | 67% |
| Hg–F | 2.411 | 1 | 0.0060 | 0.0083 | 0.0135 | 0.0194 | 0.0284 | 0.0376 | 60% |
| Hg–F | 2.436 | 1 | 0.0059 | 0.0093 | 0.0156 | 0.0225 | 0.0331 | 0.0439 | 49% |
| Hg–F | 2.440 | 1 | 0.0051 | 0.0069 | 0.0109 | 0.0154 | 0.0224 | 0.0296 | 61% |
| Hg–F | 2.514 | 1 | 0.0066 | 0.0098 | 0.0164 | 0.0237 | 0.0349 | 0.0462 | 57% |
| Hg–F | 2.537 | 1 | 0.0061 | 0.0091 | 0.0152 | 0.0218 | 0.0321 | 0.0425 | 45% |
| Hg–F | 2.593 | 1 | 0.0069 | 0.0109 | 0.0188 | 0.0272 | 0.0402 | 0.0533 | 55% |
| Hg–F | 2.667 | 1 | 0.0075 | 0.0124 | 0.0217 | 0.0316 | 0.0468 | 0.0621 | 35% |
| Tl–F | 2.119 | 1 | 0.0024 | 0.0025 | 0.0028 | 0.0035 | 0.0046 | 0.0058 | 90% |
| Tl–F | 2.123 | 1 | 0.0024 | 0.0025 | 0.0028 | 0.0035 | 0.0046 | 0.0059 | 90% |
| Tl–F | 2.125 | 1 | 0.0024 | 0.0025 | 0.0028 | 0.0034 | 0.0046 | 0.0058 | 91% |
| Tl–F | 2.129 | 1 | 0.0025 | 0.0025 | 0.0029 | 0.0036 | 0.0048 | 0.0061 | 90% |
| Tl–F | 2.138 | 1 | 0.0026 | 0.0027 | 0.0031 | 0.0039 | 0.0052 | 0.0066 | 88% |
| Tl–F | 2.141 | 1 | 0.0025 | 0.0026 | 0.0030 | 0.0037 | 0.0049 | 0.0063 | 87% |
| Tl–F | 2.144 | 1 | 0.0026 | 0.0026 | 0.0031 | 0.0038 | 0.0051 | 0.0065 | 91% |
| Tl–F | 2.151 | 1 | 0.0026 | 0.0026 | 0.0031 | 0.0038 | 0.0051 | 0.0065 | 87% |
| Tl–F | 2.155 | 1 | 0.0027 | 0.0027 | 0.0032 | 0.0040 | 0.0054 | 0.0070 | 89% |
| Tl–F | 2.157 | 1 | 0.0026 | 0.0027 | 0.0032 | 0.0040 | 0.0054 | 0.0070 | 89% |
| Tl–F | 2.166 | 1 | 0.0028 | 0.0029 | 0.0035 | 0.0044 | 0.0060 | 0.0077 | 86% |
| Tl–F | 2.166 | 1 | 0.0029 | 0.0031 | 0.0038 | 0.0049 | 0.0068 | 0.0087 | 88% |
| Tl–F | 2.168 | 1 | 0.0027 | 0.0028 | 0.0033 | 0.0042 | 0.0056 | 0.0072 | 86% |
| Tl–F | 2.182 | 1 | 0.0029 | 0.0031 | 0.0038 | 0.0048 | 0.0066 | 0.0085 | 84% |
| Tl–F | 2.185 | 1 | 0.0029 | 0.0030 | 0.0037 | 0.0047 | 0.0064 | 0.0083 | 87% |
| Tl–F | 2.188 | 1 | 0.0030 | 0.0031 | 0.0039 | 0.0049 | 0.0068 | 0.0087 | 85% |
| Tl–F | 2.193 | 1 | 0.0029 | 0.0031 | 0.0038 | 0.0049 | 0.0067 | 0.0087 | 84% |
| Tl–F | 2.213 | 1 | 0.0030 | 0.0032 | 0.0039 | 0.0050 | 0.0070 | 0.0090 | 86% |
| Tl–F | 2.228 | 1 | 0.0034 | 0.0038 | 0.0051 | 0.0068 | 0.0096 | 0.0124 | 83% |
| Tl–F | 2.300 | 1 | 0.0040 | 0.0045 | 0.0063 | 0.0086 | 0.0122 | 0.0160 | 79% |
| Tl–F | 2.309 | 1 | 0.0041 | 0.0047 | 0.0066 | 0.0090 | 0.0129 | 0.0170 | 77% |
| Tl–F | 2.331 | 1 | 0.0041 | 0.0048 | 0.0068 | 0.0093 | 0.0133 | 0.0174 | 75% |
| Au–Au | 2.662 | 1 | 0.0012 | 0.0018 | 0.0030 | 0.0043 | 0.0063 | 0.0084 | 85% |
| Au–Au | 2.682 | 1 | 0.0013 | 0.0019 | 0.0032 | 0.0047 | 0.0069 | 0.0092 | 81% |
| Au–Au | 2.695 | 1 | 0.0013 | 0.0020 | 0.0035 | 0.0050 | 0.0074 | 0.0099 | 78% |
| Au–Au | 2.707 | 1 | 0.0013 | 0.0020 | 0.0035 | 0.0051 | 0.0075 | 0.0100 | 76% |
| Au–Au | 2.734 | 1 | 0.0014 | 0.0022 | 0.0038 | 0.0055 | 0.0081 | 0.0107 | 73% |
| Au–Au | 2.735 | 1 | 0.0014 | 0.0023 | 0.0041 | 0.0060 | 0.0089 | 0.0118 | 71% |
| Au–Au | 2.762 | 1 | 0.0016 | 0.0030 | 0.0055 | 0.0080 | 0.0119 | 0.0158 | 72% |
| Au–Au | 2.802 | 1 | 0.0017 | 0.0031 | 0.0057 | 0.0083 | 0.0124 | 0.0165 | 68% |
| Au–Au | 2.874 | 1 | 0.0020 | 0.0040 | 0.0075 | 0.0111 | 0.0165 | 0.0219 | 59% |
| Au–Au | 2.934 | 1 | 0.0025 | 0.0060 | 0.0113 | 0.0168 | 0.0251 | 0.0334 | 62% |
| Au–Au | 2.943 | 1 | 0.0023 | 0.0050 | 0.0094 | 0.0139 | 0.0208 | 0.0276 | 62% |
| Au–Au | 2.947 | 1 | 0.0026 | 0.0065 | 0.0125 | 0.0185 | 0.0277 | 0.0368 | 52% |
| Au–Au | 2.974 | 1 | 0.0027 | 0.0070 | 0.0133 | 0.0199 | 0.0297 | 0.0395 | 49% |
| Au–Au | 2.979 | 1 | 0.0025 | 0.0062 | 0.0118 | 0.0175 | 0.0261 | 0.0348 | 39% |
| Au–Au | 3.053 | 1 | 0.0028 | 0.0073 | 0.0139 | 0.0207 | 0.0310 | 0.0412 | 44% |
| Au–Au | 3.179 | 1 | 0.0034 | 0.0100 | 0.0194 | 0.0290 | 0.0434 | 0.0578 | 22% |
| Au–Au | 3.191 | 1 | 0.0045 | 0.0149 | 0.0292 | 0.0437 | 0.0654 | 0.0872 | 15% |
| Hg–Au | 2.659 | 1 | 0.0013 | 0.0020 | 0.0034 | 0.0049 | 0.0073 | 0.0097 | 82% |
| Hg–Au | 2.673 | 1 | 0.0013 | 0.0019 | 0.0033 | 0.0048 | 0.0071 | 0.0095 | 83% |
| Hg–Au | 2.674 | 1 | 0.0013 | 0.0019 | 0.0033 | 0.0049 | 0.0072 | 0.0095 | 81% |
| Hg–Au | 2.677 | 1 | 0.0014 | 0.0020 | 0.0035 | 0.0051 | 0.0076 | 0.0101 | 89% |
| Hg–Au | 2.689 | 1 | 0.0013 | 0.0020 | 0.0034 | 0.0049 | 0.0072 | 0.0096 | 78% |
| Hg–Au | 2.733 | 1 | 0.0014 | 0.0023 | 0.0040 | 0.0059 | 0.0087 | 0.0116 | 79% |
| Hg–Au | 2.768 | 1 | 0.0018 | 0.0036 | 0.0067 | 0.0098 | 0.0147 | 0.0195 | 66% |
| Hg–Au | 2.770 | 1 | 0.0015 | 0.0026 | 0.0046 | 0.0067 | 0.0099 | 0.0132 | 76% |
| Hg–Au | 2.809 | 1 | 0.0020 | 0.0041 | 0.0077 | 0.0113 | 0.0169 | 0.0225 | 64% |
| Hg–Au | 2.816 | 1 | 0.0020 | 0.0042 | 0.0078 | 0.0116 | 0.0172 | 0.0229 | 61% |
| Hg–Au | 2.823 | 1 | 0.0019 | 0.0041 | 0.0076 | 0.0112 | 0.0166 | 0.0221 | 56% |
| Hg–Au | 2.824 | 1 | 0.0018 | 0.0037 | 0.0069 | 0.0102 | 0.0152 | 0.0202 | 58% |
| Hg–Au | 2.837 | 1 | 0.0019 | 0.0040 | 0.0073 | 0.0109 | 0.0162 | 0.0215 | 61% |
| Hg–Au | 2.908 | 1 | 0.0022 | 0.0050 | 0.0095 | 0.0141 | 0.0211 | 0.0280 | 58% |
| Hg–Au | 2.909 | 1 | 0.0021 | 0.0047 | 0.0088 | 0.0130 | 0.0194 | 0.0258 | 58% |
| Hg–Au | 2.914 | 1 | 0.0024 | 0.0056 | 0.0107 | 0.0158 | 0.0236 | 0.0314 | 49% |
| Hg–Au | 2.967 | 1 | 0.0027 | 0.0067 | 0.0128 | 0.0190 | 0.0284 | 0.0378 | 55% |
| Hg–Au | 2.991 | 1 | 0.0030 | 0.0083 | 0.0161 | 0.0240 | 0.0358 | 0.0477 | 32% |
| Hg–Au | 3.091 | 1 | 0.0036 | 0.0104 | 0.0203 | 0.0302 | 0.0452 | 0.0603 | 45% |
| Hg–Au | 3.326 | 1 | 0.0051 | 0.0179 | 0.0352 | 0.0526 | 0.0788 | 0.1050 | 3% |
| Hg–Au | 3.366 | 1 | 0.0053 | 0.0186 | 0.0365 | 0.0546 | 0.0818 | 0.1090 | 10% |
| Tl–Au | 2.638 | 1 | 0.0011 | 0.0016 | 0.0028 | 0.0040 | 0.0058 | 0.0077 | 82% |
| Tl–Au | 2.682 | 1 | 0.0013 | 0.0020 | 0.0034 | 0.0049 | 0.0072 | 0.0096 | 79% |
| Tl–Au | 2.763 | 1 | 0.0017 | 0.0032 | 0.0059 | 0.0086 | 0.0128 | 0.0170 | 73% |
| Tl–Au | 2.861 | 1 | 0.0022 | 0.0053 | 0.0099 | 0.0147 | 0.0220 | 0.0293 | 56% |
| Tl–Au | 2.919 | 1 | 0.0023 | 0.0054 | 0.0102 | 0.0152 | 0.0227 | 0.0302 | 49% |
| Tl–Au | 2.967 | 1 | 0.0035 | 0.0111 | 0.0217 | 0.0324 | 0.0485 | 0.0646 | 12% |
| Tl–Au | 3.402 | 1 | 0.0045 | 0.0158 | 0.0310 | 0.0463 | 0.0694 | 0.0925 | 2% |

Where a shell is narrow, a measurement sees its thermal σ² and the static variance of its lengths added together. By kind, and split at any gap of over 0.2 Å, these are:

| Pair | Contacts in the primitive cell | Mean length (Å) | Static variance (Å²) | Thermal σ² at 20 K (Å²) | At 300 K | Range of lengths (Å) | Range of σ² at 300 K |
| --- | --- | --- | --- | --- | --- | --- | --- |
| K–F | 41 | 2.693 | 0.0228 | 0.0082 | 0.0306 | 2.436 to 3.023 | 0.0084 to 0.0845 |
| Rb–F | 42 | 2.857 | 0.0227 | 0.0074 | 0.0310 | 2.652 to 3.270 | 0.0120 to 0.1229 |
| Au–F | 1 | 2.134 | 0.0000 | 0.0027 | 0.0043 | 2.134 to 2.134 | 0.0043 to 0.0043 |
| Hg–F | 22 | 2.327 | 0.0237 | 0.0043 | 0.0121 | 2.078 to 2.667 | 0.0031 to 0.0316 |
| Tl–F | 22 | 2.182 | 0.0035 | 0.0029 | 0.0049 | 2.119 to 2.331 | 0.0034 to 0.0093 |
| Au–Au | 17 | 2.874 | 0.0270 | 0.0021 | 0.0140 | 2.662 to 3.191 | 0.0043 to 0.0437 |
| Hg–Au from 2.66 Å | 19 | 2.817 | 0.0141 | 0.0019 | 0.0115 | 2.659 to 3.091 | 0.0048 to 0.0302 |
| Hg–Au from 3.33 Å | 2 | 3.346 | 0.0004 | 0.0052 | 0.0536 | 3.326 to 3.366 | 0.0526 to 0.0546 |
| Tl–Au from 2.64 Å | 6 | 2.805 | 0.0145 | 0.0020 | 0.0133 | 2.638 to 2.967 | 0.0040 to 0.0324 |
| Tl–Au from 3.40 Å | 1 | 3.402 | 0.0000 | 0.0045 | 0.0463 | 3.402 to 3.402 | 0.0463 to 0.0463 |

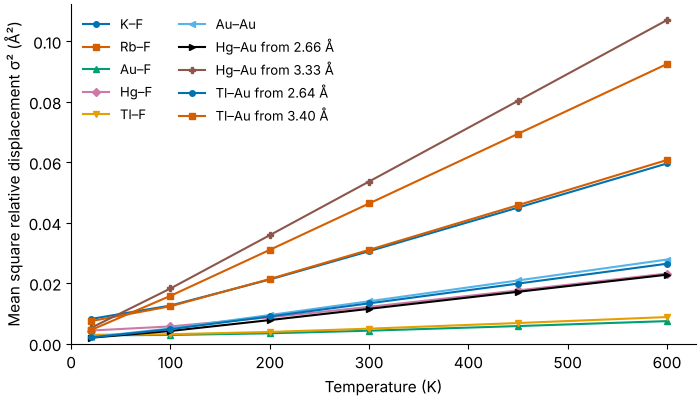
The mean σ² of each kind of near contact in S57. A stiff bond has a small value that rises slowly.

#### Pair distribution

Every pair within 13.5 Å adds a Gaussian of variance σ² at its distance. With ρᵢⱼ(r) the pairs of two elements per Å and per atom, each counted from both of its atoms, ρ the atoms per Å³ and w an element's weight, G(r) = Σ wᵢ·wⱼ·ρᵢⱼ(r)/(⟨w⟩²·r) − 4πr·ρ. Here ρ = 1/19.210. For X-rays w is taken as the atomic number, and for neutrons it is the natural element's scattering length in pymatgen's table. At 300 K, in 1/Å²:

| r (Å) | X-rays | neutrons |
| --- | --- | --- |
| 1.20 | −0.78 | −0.78 |
| 1.30 | −0.85 | −0.85 |
| 1.40 | −0.92 | −0.92 |
| 1.50 | −0.98 | −0.98 |
| 1.60 | −1.05 | −1.05 |
| 1.70 | −1.11 | −1.11 |
| 1.80 | −1.18 | −1.18 |
| 1.90 | −1.24 | −1.24 |
| 2.00 | −1.19 | −1.07 |
| 2.10 | −0.34 | 0.63 |
| 2.20 | −0.14 | 1.17 |
| 2.30 | −0.84 | −0.01 |
| 2.40 | −1.10 | −0.43 |
| 2.50 | −0.92 | −0.31 |
| 2.60 | 1.81 | 0.83 |
| 2.70 | 5.54 | 2.33 |
| 2.80 | 4.25 | 2.01 |
| 2.90 | 2.52 | 1.19 |
| 3.00 | 1.10 | 0.34 |
| 3.10 | −0.07 | −0.33 |
| 3.20 | −0.68 | −0.66 |
| 3.30 | −0.75 | −0.70 |
| 3.40 | −0.41 | −0.53 |
| 3.50 | 0.16 | −0.22 |
| 3.60 | 0.54 | −0.02 |
| 3.70 | 0.46 | −0.06 |
| 3.80 | 0.17 | −0.22 |
| 3.90 | 0.07 | −0.31 |
| 4.00 | 0.23 | −0.25 |
| 4.10 | 0.39 | −0.13 |
| 4.20 | 0.36 | −0.04 |
| 4.30 | 0.19 | −0.04 |
| 4.40 | 0.02 | −0.12 |
| 4.50 | −0.01 | −0.10 |
| 4.60 | 0.21 | 0.08 |
| 4.70 | 0.62 | 0.37 |
| 4.80 | 0.94 | 0.58 |
| 4.90 | 0.99 | 0.61 |
| 5.00 | 0.97 | 0.55 |
| 5.10 | 0.87 | 0.46 |
| 5.20 | 0.75 | 0.33 |
| 5.30 | 0.52 | 0.13 |
| 5.40 | −0.09 | −0.17 |
| 5.50 | −0.55 | −0.36 |
| 5.60 | −0.73 | −0.41 |
| 5.70 | −0.86 | −0.44 |
| 5.80 | −0.94 | −0.45 |
| 5.90 | −0.89 | −0.41 |
| 6.00 | −0.72 | −0.34 |
| 6.10 | −0.57 | −0.24 |
| 6.20 | −0.46 | −0.14 |
| 6.30 | −0.31 | 0.01 |
| 6.40 | −0.09 | 0.18 |
| 6.50 | 0.04 | 0.27 |
| 6.60 | 0.00 | 0.26 |
| 6.70 | −0.05 | 0.23 |
| 6.80 | 0.10 | 0.26 |
| 6.90 | 0.54 | 0.35 |
| 7.00 | 0.98 | 0.42 |
| 7.10 | 1.05 | 0.37 |
| 7.20 | 0.79 | 0.22 |
| 7.30 | 0.50 | 0.09 |
| 7.40 | 0.33 | 0.03 |
| 7.50 | 0.26 | 0.03 |
| 7.60 | 0.18 | 0.03 |
| 7.70 | 0.10 | 0.00 |
| 7.80 | 0.07 | 0.00 |
| 7.90 | 0.07 | 0.04 |
| 8.00 | 0.02 | 0.08 |

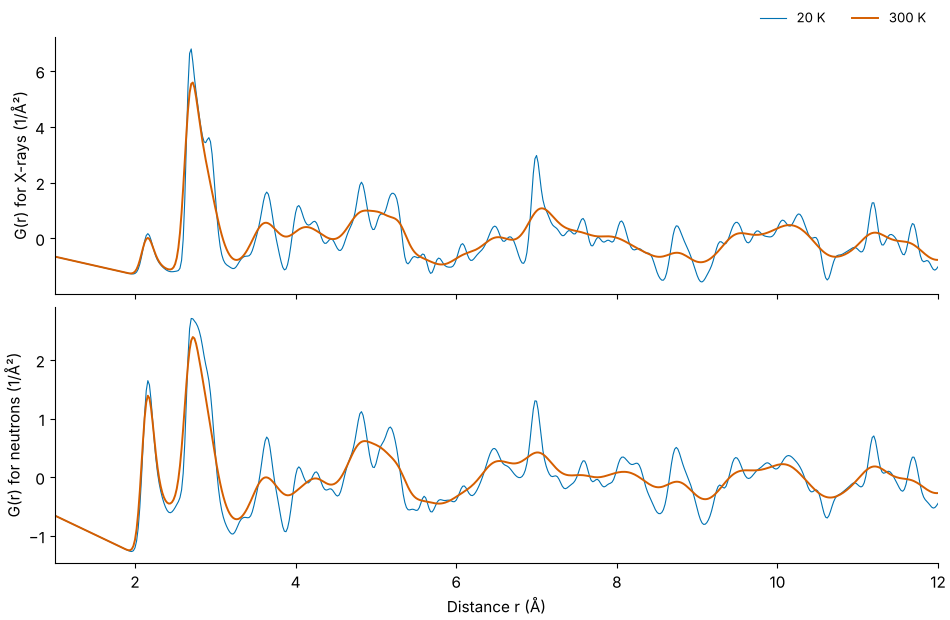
The reduced pair distribution function of S57 at 20 and 300 K, weighted for X-rays and for neutrons. The peaks' widths come from harmonic vibration alone, with no instrument's blur.

#### Kinetic energies and isotopes

An atom's kinetic energy K is half of its share of every mode's energy, and its mean force constant is its mass times its mean square angular frequency. K exceeds the classical 3kT/2 by an amount that, when hot, goes as the force constant over the mass, so among one element's sites the stiffest draws the heavy isotopes most. Modes too soft to count elsewhere are given their classical energy here. For a nominal isotope one unit heavier than the element's mean mass m, whether or not it has one, ln β = (K/kT − 3/2)/(m + 1), to first order in the mass. For the first site below at 300 K that is (43.066/25.852 − 1.5)/(19.00 + 1) = 8.29×10⁻³. Between two phases at equilibrium the difference of their 1000 ln β is the vibrational part of the fractionation, per thousand. In the heaviest elements the nucleus's size matters more.

| Element | Atoms | Nearest neighbour (Å) | K at 20 K (meV) | K at 300 K | K at 600 K | Force constant (N/m) | 1000 ln β at 300 K | At 600 K |
| --- | --- | --- | --- | --- | --- | --- | --- | --- |
| F | 1 | 2.255 | 20.749 | 43.066 | 79.754 | 67 | 8.29 | 2.13 |
| F | 1 | 2.153 | 21.692 | 43.369 | 79.914 | 72 | 8.88 | 2.28 |
| F | 1 | 2.125 | 24.739 | 44.738 | 80.646 | 94 | 11.53 | 2.99 |
| F | 1 | 2.157 | 21.447 | 43.642 | 80.072 | 77 | 9.41 | 2.43 |
| F | 1 | 2.165 | 21.464 | 43.412 | 79.943 | 73 | 8.96 | 2.31 |
| F | 1 | 2.166 | 20.317 | 42.960 | 79.705 | 65 | 8.09 | 2.08 |
| F | 1 | 2.119 | 23.746 | 44.385 | 80.460 | 89 | 10.85 | 2.81 |
| F | 1 | 2.189 | 23.006 | 43.895 | 80.186 | 80 | 9.90 | 2.54 |
| F | 1 | 2.213 | 20.343 | 42.900 | 79.669 | 64 | 7.97 | 2.04 |
| F | 1 | 2.309 | 19.539 | 42.292 | 79.344 | 54 | 6.80 | 1.73 |
| F | 1 | 2.325 | 19.119 | 42.159 | 79.275 | 52 | 6.54 | 1.66 |
| F | 1 | 2.123 | 24.536 | 44.756 | 80.658 | 95 | 11.56 | 3.00 |
| F | 1 | 2.134 | 20.372 | 43.034 | 79.746 | 67 | 8.23 | 2.12 |
| F | 1 | 2.223 | 23.226 | 43.737 | 80.097 | 77 | 9.59 | 2.46 |
| F | 1 | 2.138 | 20.776 | 43.401 | 79.949 | 73 | 8.94 | 2.31 |
| F | 1 | 2.193 | 23.532 | 44.025 | 80.259 | 82 | 10.15 | 2.61 |
| F | 1 | 2.209 | 19.292 | 42.415 | 79.413 | 56 | 7.04 | 1.80 |
| F | 1 | 2.219 | 20.544 | 43.012 | 79.729 | 66 | 8.19 | 2.10 |
| F | 1 | 2.140 | 20.511 | 43.260 | 79.869 | 70 | 8.67 | 2.24 |
| F | 1 | 2.188 | 18.429 | 42.328 | 79.376 | 55 | 6.87 | 1.76 |
| F | 1 | 2.155 | 21.481 | 43.457 | 79.971 | 74 | 9.05 | 2.34 |
| F | 1 | 2.168 | 20.049 | 43.181 | 79.834 | 69 | 8.52 | 2.20 |
| F | 1 | 2.411 | 18.015 | 41.730 | 79.054 | 45 | 5.71 | 1.45 |
| F | 1 | 2.185 | 20.070 | 42.882 | 79.667 | 64 | 7.94 | 2.04 |
| F | 1 | 2.166 | 20.822 | 43.315 | 79.896 | 71 | 8.78 | 2.26 |
| F | 1 | 2.141 | 21.413 | 43.717 | 80.120 | 78 | 9.55 | 2.48 |
| F | 1 | 2.228 | 21.933 | 43.205 | 79.819 | 69 | 8.56 | 2.19 |
| F | 1 | 2.129 | 23.133 | 44.242 | 80.390 | 86 | 10.57 | 2.74 |
| F | 1 | 2.182 | 20.785 | 43.084 | 79.770 | 67 | 8.33 | 2.14 |
| F | 1 | 2.144 | 24.199 | 44.429 | 80.475 | 89 | 10.93 | 2.82 |
| F | 1 | 2.151 | 21.530 | 43.620 | 80.064 | 76 | 9.37 | 2.43 |
| F | 1 | 2.078 | 24.884 | 45.259 | 80.944 | 104 | 12.54 | 3.28 |
| K | 1 | 2.468 | 12.839 | 40.494 | 78.425 | 54 | 1.66 | 0.42 |
| K | 1 | 2.528 | 13.806 | 40.621 | 78.488 | 58 | 1.78 | 0.45 |
| K | 1 | 2.436 | 14.225 | 40.910 | 78.639 | 67 | 2.06 | 0.52 |
| K | 1 | 2.563 | 11.985 | 40.189 | 78.268 | 44 | 1.36 | 0.34 |
| K | 1 | 2.541 | 12.675 | 40.341 | 78.345 | 49 | 1.51 | 0.38 |
| K | 1 | 2.533 | 11.313 | 40.103 | 78.225 | 42 | 1.28 | 0.32 |
| Rb | 1 | 2.657 | 8.163 | 39.457 | 77.898 | 46 | 0.30 | 0.08 |
| Rb | 1 | 2.707 | 7.842 | 39.405 | 77.871 | 43 | 0.28 | 0.07 |
| Rb | 1 | 2.751 | 7.426 | 39.327 | 77.832 | 37 | 0.25 | 0.06 |
| Rb | 1 | 2.687 | 8.396 | 39.487 | 77.913 | 48 | 0.32 | 0.08 |
| Rb | 1 | 2.652 | 7.437 | 39.383 | 77.861 | 41 | 0.27 | 0.07 |
| Rb | 1 | 2.668 | 8.811 | 39.554 | 77.946 | 53 | 0.35 | 0.09 |
| Au | 1 | 2.134 | 7.564 | 39.486 | 77.916 | 113 | 0.14 | 0.04 |
| Au | 1 | 2.638 | 9.467 | 39.736 | 78.039 | 151 | 0.19 | 0.05 |
| Au | 1 | 2.707 | 8.769 | 39.566 | 77.952 | 124 | 0.15 | 0.04 |
| Au | 1 | 2.695 | 8.523 | 39.518 | 77.928 | 116 | 0.14 | 0.04 |
| Au | 1 | 2.682 | 8.153 | 39.457 | 77.897 | 107 | 0.13 | 0.03 |
| Au | 1 | 2.662 | 9.291 | 39.701 | 78.021 | 145 | 0.18 | 0.05 |
| Au | 1 | 2.662 | 8.437 | 39.548 | 77.943 | 121 | 0.15 | 0.04 |
| Hg | 1 | 2.189 | 8.156 | 39.604 | 77.975 | 134 | 0.16 | 0.04 |
| Hg | 1 | 2.140 | 8.216 | 39.655 | 78.002 | 143 | 0.17 | 0.04 |
| Hg | 1 | 2.219 | 8.266 | 39.690 | 78.020 | 149 | 0.17 | 0.04 |
| Hg | 1 | 2.165 | 8.301 | 39.685 | 78.017 | 147 | 0.17 | 0.04 |
| Hg | 1 | 2.153 | 7.635 | 39.568 | 77.958 | 129 | 0.15 | 0.04 |
| Hg | 1 | 2.209 | 8.343 | 39.629 | 77.987 | 138 | 0.16 | 0.04 |
| Hg | 1 | 2.078 | 8.101 | 39.686 | 78.022 | 149 | 0.17 | 0.04 |
| Tl | 1 | 2.123 | 11.134 | 40.711 | 78.555 | 327 | 0.36 | 0.09 |
| Tl | 1 | 2.125 | 11.258 | 40.741 | 78.571 | 333 | 0.37 | 0.10 |
| Tl | 1 | 2.166 | 8.796 | 39.849 | 78.102 | 178 | 0.20 | 0.05 |
| Tl | 1 | 2.166 | 8.904 | 39.845 | 78.100 | 177 | 0.20 | 0.05 |
| Tl | 1 | 2.119 | 9.153 | 40.001 | 78.183 | 205 | 0.23 | 0.06 |
| Tl | 1 | 2.535 | 5.015 | 39.029 | 77.682 | 41 | 0.05 | 0.01 |

### Limits

As a test, six supercells were drawn from the harmonic phonons' own distribution of displacements, with zero-point motion. This is the rms force that the harmonic constants miss in them, as a share of the whole, at the first of 100, 300 and 600 K where it passes 40%. The test's supercell is smaller than the phonons', and has harmonic constants of its own. A large share need not shift an element's mean frequency much.

| T (K) | All atoms of S57 | F | K | Rb | Au | Hg | Tl |
| --- | --- | --- | --- | --- | --- | --- | --- |
| 300 | 44% | 44% | 49% | 45% | 42% | 46% | 40% |

The motion is harmonic, so the peaks are symmetric. These values have no error bar of their own. For these phonons DFT's structure of S57 was relaxed afresh in the learned potential, which changed it by 0.9% in volume and up to 0.61 Å in an atom's place. The phonons are those of the result, which can differ from the search's structure too. In S57 44% of the rms force at 300 K isn't harmonic, so its values at that temperature and above are rough. No separate long-range electric term is added to the phonons, so the splitting of longitudinal from transverse optical modes is missing at Γ and rough near it. The Hg–F shell has no clear end, as the next distance after 2.667 Å is 2.823 Å. Neutrons are strongly absorbed by natural Hg, and that absorption is left out.

## Optical properties of K6Rb6Tl6Hg7Au7F32 in polymorph S57

It is one ordered structure, in space group P1.

#### Set-up

The cell has 64 atoms, and these vectors in Å, which fix the axes x, y and z and all fractional coordinates: a₁ = (6.8573, -0.0027, 0.0144); a₂ = (1.1031, 11.1392, 0.0050); a₃ = (3.3058, 4.1776, 15.9649). The ground state is that of r²SCAN+rVV10 in VASP, at 600 eV on a 5×3×2 mesh, with 695 valence electrons.

```
       N       E                     dE             d eps       ncg     rms          rms(c)
DAV:   1    -0.141196993226E+04   -0.14120E+04   -0.94213E+01 24480   0.678E+01    0.659E+01
DAV:   2    -0.142443256846E+04   -0.12463E+02   -0.11316E+03 24255   0.748E+01    0.444E+01
DAV:   3    -0.138717228834E+04    0.37260E+02   -0.79967E+01 24120   0.355E+01    0.299E+01
DAV:   4    -0.137437359304E+04    0.12799E+02   -0.14346E+01 25080   0.143E+01    0.213E+01
DAV:   5    -0.136445121150E+04    0.99224E+01   -0.16214E+01 25680   0.171E+01    0.901E+00
DAV:   6    -0.136333181448E+04    0.11194E+01   -0.59318E+00 24585   0.891E+00    0.501E+00
DAV:   7    -0.136341057482E+04   -0.78760E-01   -0.11269E+00 25230   0.692E+00    0.529E+00
DAV:   8    -0.136297945015E+04    0.43112E+00   -0.26830E-01 24720   0.299E+00    0.408E+00
DAV:   9    -0.136270523177E+04    0.27422E+00   -0.32664E-01 24960   0.226E+00    0.264E+00
DAV:  10    -0.136242216713E+04    0.28306E+00   -0.31246E-01 25470   0.475E+00    0.115E+00
DAV:  11    -0.136246937193E+04   -0.47205E-01   -0.61614E-01 25545   0.236E+00    0.140E+00
DAV:  12    -0.136246504317E+04    0.43288E-02   -0.30818E-02 24210   0.556E-01    0.140E+00
DAV:  13    -0.136245449445E+04    0.10549E-01   -0.77363E-03 26880   0.449E-01    0.121E+00
DAV:  14    -0.136245370936E+04    0.78509E-03   -0.29423E-03 23850   0.399E-01    0.110E+00
DAV:  15    -0.136243032191E+04    0.23387E-01   -0.42888E-02 24285   0.166E+00    0.880E-01
DAV:  16    -0.136243272451E+04   -0.24026E-02   -0.28278E-02 23280   0.525E-01    0.130E+00
DAV:  17    -0.136243333921E+04   -0.61470E-03   -0.18857E-03 23580   0.140E-01    0.143E+00
DAV:  18    -0.136243344451E+04   -0.10531E-03   -0.26686E-04 21180   0.836E-02    0.143E+00
DAV:  19    -0.136243308932E+04    0.35519E-03   -0.25217E-04 20205   0.887E-02    0.117E+00
DAV:  20    -0.136243274877E+04    0.34055E-03   -0.14317E-03 22485   0.201E-01    0.237E-01
DAV:  21    -0.136243206434E+04    0.68444E-03   -0.90928E-04 20670   0.251E-01    0.399E-01
DAV:  22    -0.136243204294E+04    0.21394E-04   -0.11212E-03 22200   0.232E-01    0.894E-01
DAV:  23    -0.136243207689E+04   -0.33953E-04   -0.32982E-04 21435   0.102E-01    0.565E-01
DAV:  24    -0.136243205374E+04    0.23158E-04   -0.58920E-04 21900   0.102E-01    0.314E-01
DAV:  25    -0.136243204137E+04    0.12362E-04   -0.61374E-05 13995   0.548E-02
   1 F= -.13624320E+04 E0= -.13624234E+04  d E =-.172663E-01
```

Its density was then held while many empty bands were found on other meshes. ε₂ is the sum of the squared dipoles of all the vertical transitions at each energy, broadened by Gaussians of 0.2 eV, and ε₁ follows from it by the Kramers–Kronig relation. This treats electrons and holes as independent, so it has no excitons, no local fields and no transitions that need a phonon. These are the optical run's main settings.

```
ENCUT = 600
NBANDS = 685
ISMEAR = 0
SIGMA = 0.2
METAGGA = R2SCAN
LUSE_VDW = True
BPARAM = 11.95
CPARAM = 0.0093
ICHARG = 11
LOPTICS = True
OMEGAMAX = 120
NEDOS = 12001
CSHIFT = 0.01
```

#### Convergence

Bands cross the Fermi level, so there is no gap, and the free electrons screen light with a plasma energy ωp, which their velocities at the Fermi level set. The run has no spin. Magnetic order or a larger cell, which it doesn't allow, could open a gap. A run is complete up to its top band's lowest level, measured from the Fermi level, and VASP rounds the number of bands up to suit its processors.

On the 2×2×2 mesh VASP gives this tensor of ωp², in eV²:

```
 plasma frequency squared (from intraband transitions)
       0.000       0.000       0.000
       0.000       0.000       0.000
       0.000       0.000       0.000
```

On the 3×2×2 mesh VASP gives this tensor of ωp², in eV²:

```
 plasma frequency squared (from intraband transitions)
       1.208       0.028       0.003
       0.028       0.004       0.000
       0.003       0.000       0.000
```

On the 4×2×2 mesh VASP gives this tensor of ωp², in eV²:

```
 plasma frequency squared (from intraband transitions)
       1.462       0.039       0.003
       0.039       0.025       0.000
       0.003       0.000       0.000
```

| Mesh | Distinct points | Bands | Complete to (eV) | ωp² along x (eV²) | Along y | Along z |
| --- | --- | --- | --- | --- | --- | --- |
| 2×2×2 | 8 | 720 | 25.6 | 0.00 | 0.00 | 0.00 |
| 3×2×2 | 8 | 720 | 25.75 | 1.21 | 0.00 | 0.00 |
| 4×2×2 | 12 | 720 | 25.67 | 1.46 | 0.03 | 0.00 |

A metal's sums are rough, so the meshes are averaged. Symmetry cancels the velocity at every point of the 2×2×2 mesh, so its ωp² is left out of the mean, and it takes the others'. The free electrons add −ωp² / (ω (ω + iγ)) to the tensor, with an assumed damping γ of 0.1 eV. VASP's mean ωp² is 0.450 eV², whose root is 0.67 eV. That is rough, and its filling is smeared by 0.2 eV. The calculation of the carriers, which interpolates the bands to a far denser mesh, gave principal plasma energies of under 0.01, 0.115 and 1.047 eV. Those are used from here on, along their own axes: under 0.01 eV along (0.00, 0.00, 1.00), 0.115 eV along (0.00, 1.00, 0.00) and 1.047 eV along (1.00, 0.00, 0.00).

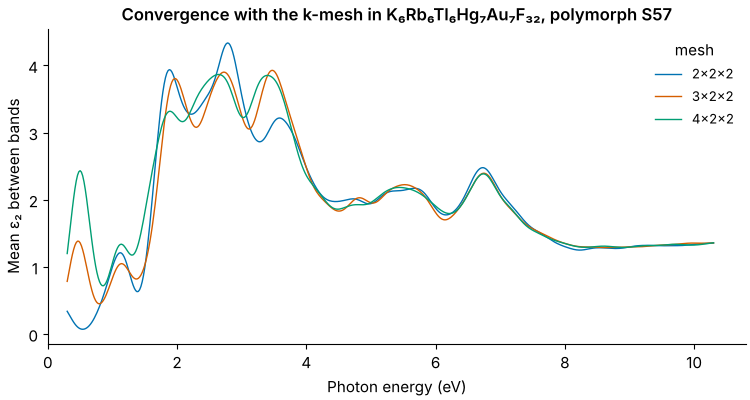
The mean ε₂ of transitions between bands on each k-mesh, as calculated, with no shift and no further smoothing.

#### The spectrum

 These are rows of VASP's imaginary part, every 0.1 eV and then every 0.5, on the 4×2×2 mesh, which has only the transitions between bands.

```
  frequency dependent IMAGINARY DIELECTRIC FUNCTION (independent particle, no local field effects) density-density
     E(ev)      X         Y         Z
    0.100000    0.624550    0.054243    0.006260
    0.200000    1.526013    0.164322    0.024219
    0.300000    3.113406    0.413325    0.069444
    0.400000    5.167439    0.775736    0.139396
    0.500000    6.086014    1.025266    0.194856
    0.600000    4.842391    1.010841    0.203276
    0.700000    2.740635    0.851565    0.180270
    0.800000    1.477400    0.701695    0.161659
    0.900000    1.512667    0.604228    0.170966
    1.000000    2.409242    0.565239    0.204040
    1.100000    3.161192    0.562575    0.231362
    1.200000    3.035921    0.576618    0.246012
    1.300000    2.574500    0.665312    0.285096
    1.400000    2.811464    0.846805    0.370034
    1.500000    3.862300    1.065098    0.484350
    1.600000    5.047865    1.390560    0.598512
    1.700000    5.866564    1.971032    0.681840
    1.800000    6.098898    2.748252    0.771135
    1.900000    5.552503    3.452987    0.948550
    2.000000    4.630246    3.844783    1.190450
    2.100000    4.212263    3.912916    1.372842
    2.200000    4.419381    3.998438    1.476187
    2.300000    4.472042    4.374809    1.689895
    2.400000    4.017327    4.873394    2.137518
    2.500000    3.525628    5.258128    2.591451
    2.600000    3.287190    5.482258    2.806151
    2.700000    3.073087    5.588890    2.885845
    2.800000    2.644246    5.501431    2.975509
    2.900000    2.094315    5.130091    3.077218
    3.000000    1.721614    4.699695    3.277609
    3.100000    1.689405    4.575008    3.655439
    3.200000    1.906651    4.750039    4.073047
    3.300000    2.156004    4.760893    4.460887
    3.400000    2.253412    4.321399    4.982401
    3.500000    2.182503    3.650853    5.562111
    3.600000    2.051712    3.026076    5.788078
    3.700000    1.929486    2.535698    5.478252
    3.800000    1.835894    2.210248    4.785067
    3.900000    1.805196    2.042394    3.953267
    4.000000    1.839745    1.972767    3.274096
    4.100000    1.872738    1.948376    2.838393
    4.200000    1.858443    1.925875    2.515806
    4.300000    1.804478    1.863962    2.260855
    4.400000    1.717553    1.792452    2.143260
    4.500000    1.611343    1.783323    2.186875
    4.600000    1.514860    1.835899    2.312177
    4.700000    1.441435    1.900215    2.415494
    4.800000    1.402812    1.947407    2.431479
    4.900000    1.430372    1.992201    2.359393
    5.000000    1.534187    2.066969    2.278718
    5.100000    1.666341    2.164963    2.262844
    5.200000    1.760020    2.248037    2.310972
    5.300000    1.806237    2.287012    2.383168
    5.400000    1.858836    2.263114    2.425463
    5.500000    1.950626    2.177678    2.411590
    5.600000    2.055687    2.065680    2.357073
    5.700000    2.149772    1.956178    2.261734
    5.800000    2.234131    1.847345    2.115003
    5.900000    2.274676    1.743150    1.950717
    6.000000    2.220664    1.668031    1.827783
    6.100000    2.097928    1.630270    1.768629
    6.200000    1.979961    1.629121    1.778379
    6.300000    1.910258    1.682693    1.872623
    6.400000    1.911142    1.808986    2.041661
    6.500000    1.998776    1.986632    2.255127
    6.600000    2.156706    2.135140    2.482106
    6.700000    2.300717    2.166663    2.657836
    6.800000    2.309124    2.088962    2.675817
    6.900000    2.142182    2.017784    2.495478
    7.000000    1.889628    2.043684    2.238748
    7.100000    1.666540    2.101828    2.048905
    7.200000    1.519771    2.051064    1.930922
    7.300000    1.431864    1.878039    1.839968
    7.400000    1.368503    1.699244    1.776164
    7.500000    1.317039    1.584883    1.739202
    7.600000    1.281336    1.508239    1.703054
    7.700000    1.263276    1.438967    1.649334
    7.800000    1.261260    1.385265    1.580789
    7.900000    1.271195    1.351570    1.507464
    8.000000    1.283130    1.319411    1.442985
    8.100000    1.287548    1.273618    1.403209
    8.200000    1.287506    1.225861    1.388410
    8.300000    1.290459    1.202831    1.382837
    8.400000    1.297073    1.214641    1.375374
    8.500000    1.301780    1.245685    1.367379
    8.600000    1.295806    1.271668    1.361587
    8.700000    1.277499    1.281118    1.354597
    8.800000    1.258118    1.282261    1.343140
    8.900000    1.251980    1.289452    1.328357
    9.000000    1.263270    1.309166    1.313259
    9.100000    1.285413    1.332244    1.300986
    9.200000    1.311602    1.338325    1.294567
    9.300000    1.338818    1.322637    1.292028
    9.400000    1.365764    1.307262    1.283933
    9.500000    1.393091    1.311766    1.266893
    9.600000    1.416332    1.327782    1.253276
    9.700000    1.423058    1.334225    1.253858
    9.800000    1.411109    1.326426    1.262582
    9.900000    1.392791    1.314917    1.273267
   10.000000    1.376735    1.308957    1.291711
   10.100000    1.366355    1.317111    1.317260
   10.200000    1.361291    1.344355    1.337110
   10.300000    1.352399    1.380181    1.346060
   10.500000    1.312064    1.400487    1.334519
   11.000000    1.310551    1.358447    1.300036
   11.500000    1.325599    1.303678    1.308354
   12.000000    1.289577    1.263238    1.247428
   12.500000    1.209917    1.207551    1.169089
   13.000000    1.160723    1.224835    1.164861
   13.500000    1.167060    1.230218    1.167762
   14.000000    1.246066    1.207359    1.198738
   14.500000    1.309679    1.239522    1.233017
   15.000000    1.225475    1.190463    1.180795
   15.500000    1.188461    1.143502    1.130951
   16.000000    1.077547    1.054266    1.031614
   16.500000    1.158757    1.113798    1.097237
   17.000000    1.233668    1.203108    1.164618
   17.500000    1.302071    1.262207    1.253377
   18.000000    1.336289    1.283871    1.284758
   18.500000    1.379793    1.306897    1.285919
   19.000000    1.447172    1.321490    1.428047
   19.500000    1.440109    1.371722    1.462482
   20.000000    1.558101    1.494312    1.502854
   20.500000    1.650267    1.614627    1.540945
   21.000000    1.604793    1.664263    1.520028
   21.500000    1.490870    1.583393    1.492561
   22.000000    1.385504    1.438176    1.411026
   22.500000    1.317643    1.425509    1.396779
   23.000000    1.329697    1.402502    1.435428
   23.500000    1.366537    1.328762    1.455675
   24.000000    1.232653    1.169763    1.243194
   24.500000    0.996697    0.987266    0.965488
   25.000000    0.845988    0.857603    0.842009
```

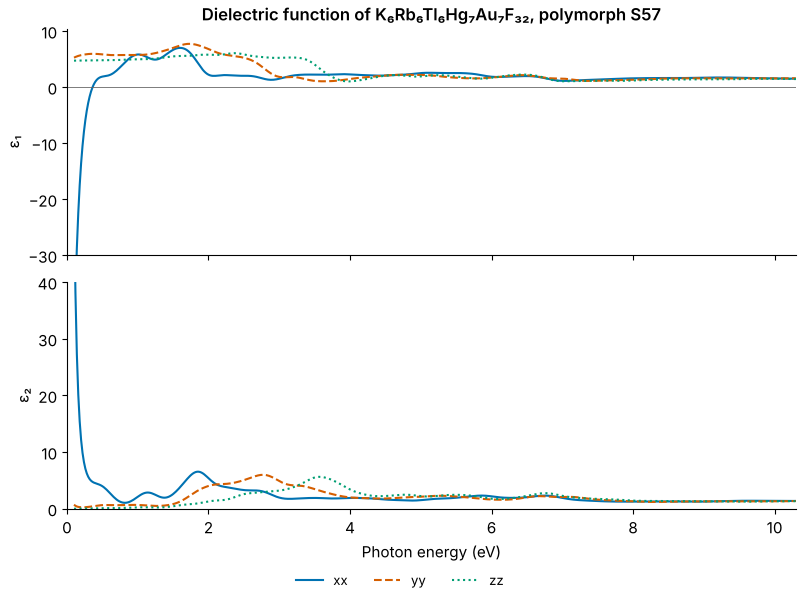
The real (top) and imaginary (bottom) diagonal parts of the dielectric tensor from independent transitions in r²SCAN+rVV10, with the free electrons' term. It is drawn from 0.1 eV, with the scales cut.

The table gives the tensor that results, in the axes above, each value as a mean over 0.02 eV. The complex index is n + ik = √ε, the absorption coefficient is α = 4πk/λ, and the reflectance face on is |(√ε − 1)/(√ε + 1)|². In the table n, k and α are those of the mean of the tensor's diagonal, and R is the mean over its three principal polarisations.

| Energy (eV) | ε₁ xx | ε₁ yy | ε₁ zz | ε₂ xx | ε₂ yy | ε₂ zz | n | k | α (1/µm) | R (%) |
| --- | --- | --- | --- | --- | --- | --- | --- | --- | --- | --- |
| 0.2 | -13.62 | 5.70 | 4.74 | 12.15 | 0.26 | 0.02 | 1.268 | 1.634 | 3.31 | 34.4 |
| 0.3 | -2.84 | 5.90 | 4.76 | 5.66 | 0.32 | 0.04 | 1.717 | 0.584 | 1.78 | 26.1 |
| 0.4 | 0.95 | 5.93 | 4.78 | 4.51 | 0.50 | 0.08 | 2.015 | 0.421 | 1.71 | 19.0 |
| 0.5 | 1.87 | 5.83 | 4.78 | 3.98 | 0.64 | 0.11 | 2.074 | 0.380 | 1.92 | 17.3 |
| 0.6 | 2.14 | 5.72 | 4.79 | 2.85 | 0.65 | 0.11 | 2.073 | 0.290 | 1.77 | 15.3 |
| 0.7 | 2.93 | 5.71 | 4.83 | 1.64 | 0.63 | 0.11 | 2.127 | 0.186 | 1.32 | 13.8 |
| 0.8 | 4.17 | 5.73 | 4.89 | 1.06 | 0.66 | 0.14 | 2.224 | 0.139 | 1.13 | 14.6 |
| 0.9 | 5.30 | 5.72 | 4.93 | 1.30 | 0.69 | 0.19 | 2.311 | 0.157 | 1.43 | 15.9 |
| 1.0 | 5.82 | 5.72 | 4.95 | 2.10 | 0.67 | 0.24 | 2.354 | 0.213 | 2.16 | 16.8 |
| 1.1 | 5.53 | 5.78 | 4.97 | 2.78 | 0.60 | 0.25 | 2.344 | 0.258 | 2.88 | 17.1 |
| 1.2 | 4.99 | 5.94 | 5.03 | 2.72 | 0.52 | 0.22 | 2.319 | 0.249 | 3.03 | 16.8 |
| 1.3 | 5.03 | 6.22 | 5.16 | 2.16 | 0.50 | 0.22 | 2.348 | 0.205 | 2.69 | 16.9 |
| 1.4 | 5.80 | 6.58 | 5.33 | 1.97 | 0.59 | 0.28 | 2.437 | 0.195 | 2.76 | 17.9 |
| 1.5 | 6.65 | 6.99 | 5.48 | 2.59 | 0.82 | 0.44 | 2.537 | 0.253 | 3.85 | 19.4 |
| 1.6 | 6.99 | 7.43 | 5.55 | 3.82 | 1.27 | 0.63 | 2.606 | 0.366 | 5.93 | 20.9 |
| 1.7 | 6.56 | 7.70 | 5.57 | 5.27 | 2.00 | 0.76 | 2.622 | 0.511 | 8.80 | 22.1 |
| 1.8 | 5.20 | 7.63 | 5.65 | 6.37 | 2.83 | 0.86 | 2.567 | 0.654 | 11.92 | 23.0 |
| 1.9 | 3.40 | 7.28 | 5.77 | 6.39 | 3.52 | 1.05 | 2.457 | 0.744 | 14.32 | 23.3 |
| 2.0 | 2.22 | 6.79 | 5.78 | 5.39 | 4.02 | 1.29 | 2.347 | 0.760 | 15.41 | 22.7 |
| 2.1 | 2.01 | 6.26 | 5.74 | 4.39 | 4.28 | 1.44 | 2.283 | 0.738 | 15.70 | 21.4 |
| 2.2 | 2.13 | 5.86 | 5.81 | 3.93 | 4.35 | 1.52 | 2.263 | 0.722 | 16.09 | 20.6 |
| 2.3 | 2.10 | 5.65 | 5.99 | 3.72 | 4.45 | 1.75 | 2.262 | 0.731 | 17.04 | 20.5 |
| 2.4 | 2.03 | 5.48 | 6.04 | 3.48 | 4.69 | 2.19 | 2.259 | 0.764 | 18.59 | 20.6 |
| 2.5 | 2.02 | 5.24 | 5.83 | 3.29 | 5.05 | 2.57 | 2.241 | 0.812 | 20.57 | 20.6 |
| 2.6 | 1.98 | 4.83 | 5.58 | 3.24 | 5.48 | 2.76 | 2.209 | 0.865 | 22.80 | 20.7 |
| 2.7 | 1.76 | 4.15 | 5.42 | 3.20 | 5.88 | 2.86 | 2.153 | 0.924 | 25.30 | 21.0 |
| 2.8 | 1.43 | 3.20 | 5.31 | 2.94 | 5.97 | 2.98 | 2.059 | 0.962 | 27.30 | 21.0 |
| 2.9 | 1.30 | 2.31 | 5.22 | 2.43 | 5.57 | 3.08 | 1.957 | 0.943 | 27.71 | 19.9 |
| 3.0 | 1.49 | 1.82 | 5.22 | 1.96 | 4.89 | 3.19 | 1.902 | 0.880 | 26.77 | 18.3 |
| 3.1 | 1.82 | 1.77 | 5.26 | 1.76 | 4.34 | 3.43 | 1.908 | 0.832 | 26.13 | 17.3 |
| 3.2 | 2.07 | 1.80 | 5.27 | 1.76 | 4.13 | 3.80 | 1.935 | 0.834 | 27.05 | 17.4 |
| 3.3 | 2.20 | 1.62 | 5.18 | 1.82 | 4.06 | 4.32 | 1.941 | 0.876 | 29.30 | 18.0 |
| 3.4 | 2.23 | 1.32 | 4.81 | 1.88 | 3.84 | 4.98 | 1.912 | 0.932 | 32.12 | 18.5 |
| 3.5 | 2.22 | 1.11 | 4.03 | 1.90 | 3.46 | 5.51 | 1.848 | 0.981 | 34.81 | 18.5 |
| 3.6 | 2.20 | 1.04 | 3.03 | 1.88 | 3.08 | 5.61 | 1.758 | 1.001 | 36.52 | 18.1 |
| 3.7 | 2.22 | 1.05 | 2.16 | 1.82 | 2.73 | 5.30 | 1.667 | 0.985 | 36.94 | 17.3 |
| 3.8 | 2.28 | 1.12 | 1.50 | 1.81 | 2.42 | 4.77 | 1.590 | 0.944 | 36.36 | 16.3 |
| 3.9 | 2.31 | 1.27 | 1.10 | 1.87 | 2.17 | 4.08 | 1.530 | 0.884 | 34.95 | 15.1 |
| 4.0 | 2.26 | 1.45 | 1.02 | 1.92 | 2.00 | 3.40 | 1.497 | 0.815 | 33.04 | 13.7 |
| 4.1 | 2.19 | 1.61 | 1.15 | 1.91 | 1.91 | 2.89 | 1.488 | 0.752 | 31.23 | 12.3 |
| 4.2 | 2.13 | 1.73 | 1.36 | 1.87 | 1.87 | 2.53 | 1.494 | 0.700 | 29.80 | 11.2 |
| 4.3 | 2.08 | 1.83 | 1.60 | 1.82 | 1.83 | 2.31 | 1.507 | 0.658 | 28.69 | 10.4 |
| 4.4 | 2.05 | 1.94 | 1.85 | 1.73 | 1.80 | 2.21 | 1.529 | 0.626 | 27.90 | 9.9 |
| 4.5 | 2.07 | 2.06 | 2.04 | 1.62 | 1.81 | 2.24 | 1.557 | 0.607 | 27.69 | 9.8 |
| 4.6 | 2.13 | 2.15 | 2.13 | 1.56 | 1.86 | 2.33 | 1.582 | 0.606 | 28.25 | 10.1 |
| 4.7 | 2.18 | 2.20 | 2.11 | 1.51 | 1.95 | 2.44 | 1.595 | 0.616 | 29.35 | 10.4 |
| 4.8 | 2.25 | 2.19 | 2.00 | 1.46 | 2.02 | 2.47 | 1.593 | 0.623 | 30.32 | 10.5 |
| 4.9 | 2.38 | 2.17 | 1.89 | 1.44 | 2.07 | 2.38 | 1.590 | 0.617 | 30.66 | 10.5 |
| 5.0 | 2.50 | 2.17 | 1.90 | 1.51 | 2.12 | 2.23 | 1.601 | 0.610 | 30.92 | 10.5 |
| 5.1 | 2.55 | 2.13 | 2.02 | 1.64 | 2.21 | 2.16 | 1.618 | 0.619 | 31.99 | 10.7 |
| 5.2 | 2.54 | 2.03 | 2.12 | 1.74 | 2.28 | 2.23 | 1.624 | 0.641 | 33.80 | 11.1 |
| 5.3 | 2.51 | 1.89 | 2.12 | 1.80 | 2.29 | 2.35 | 1.616 | 0.664 | 35.65 | 11.4 |
| 5.4 | 2.51 | 1.76 | 2.02 | 1.85 | 2.24 | 2.43 | 1.600 | 0.679 | 37.17 | 11.6 |
| 5.5 | 2.52 | 1.67 | 1.89 | 1.94 | 2.16 | 2.45 | 1.581 | 0.690 | 38.46 | 11.6 |
| 5.6 | 2.49 | 1.60 | 1.75 | 2.05 | 2.06 | 2.42 | 1.560 | 0.698 | 39.63 | 11.6 |
| 5.7 | 2.41 | 1.56 | 1.61 | 2.18 | 1.95 | 2.33 | 1.534 | 0.702 | 40.55 | 11.4 |
| 5.8 | 2.25 | 1.56 | 1.51 | 2.30 | 1.82 | 2.16 | 1.503 | 0.696 | 40.91 | 11.0 |
| 5.9 | 2.03 | 1.61 | 1.53 | 2.31 | 1.70 | 1.94 | 1.474 | 0.673 | 40.27 | 10.3 |
| 6.0 | 1.85 | 1.70 | 1.65 | 2.19 | 1.63 | 1.78 | 1.463 | 0.637 | 38.72 | 9.6 |
| 6.1 | 1.81 | 1.80 | 1.84 | 2.03 | 1.59 | 1.72 | 1.476 | 0.602 | 37.23 | 9.1 |
| 6.2 | 1.84 | 1.92 | 2.02 | 1.94 | 1.59 | 1.76 | 1.507 | 0.585 | 36.78 | 9.1 |
| 6.3 | 1.90 | 2.05 | 2.15 | 1.91 | 1.66 | 1.88 | 1.542 | 0.590 | 37.70 | 9.5 |
| 6.4 | 1.94 | 2.13 | 2.22 | 1.94 | 1.81 | 2.06 | 1.573 | 0.616 | 39.95 | 10.1 |
| 6.5 | 1.97 | 2.11 | 2.22 | 2.03 | 2.01 | 2.28 | 1.592 | 0.662 | 43.61 | 11.0 |
| 6.6 | 1.91 | 1.96 | 2.10 | 2.17 | 2.18 | 2.52 | 1.585 | 0.723 | 48.36 | 12.0 |
| 6.7 | 1.73 | 1.75 | 1.83 | 2.30 | 2.22 | 2.71 | 1.543 | 0.781 | 53.01 | 12.8 |
| 6.8 | 1.46 | 1.60 | 1.47 | 2.30 | 2.14 | 2.73 | 1.473 | 0.812 | 55.95 | 13.0 |
| 6.9 | 1.23 | 1.55 | 1.16 | 2.14 | 2.07 | 2.54 | 1.400 | 0.804 | 56.22 | 12.6 |
| 7.0 | 1.12 | 1.52 | 1.04 | 1.91 | 2.07 | 2.27 | 1.349 | 0.772 | 54.74 | 11.8 |
| 7.1 | 1.13 | 1.41 | 1.05 | 1.70 | 2.10 | 2.07 | 1.320 | 0.740 | 53.28 | 11.0 |
| 7.2 | 1.19 | 1.24 | 1.08 | 1.56 | 2.04 | 1.95 | 1.295 | 0.714 | 52.08 | 10.3 |
| 7.3 | 1.25 | 1.12 | 1.10 | 1.47 | 1.88 | 1.85 | 1.273 | 0.682 | 50.44 | 9.6 |
| 7.4 | 1.29 | 1.11 | 1.13 | 1.41 | 1.71 | 1.78 | 1.263 | 0.647 | 48.54 | 8.8 |
| 7.5 | 1.34 | 1.14 | 1.15 | 1.35 | 1.60 | 1.74 | 1.262 | 0.619 | 47.08 | 8.3 |
| 7.6 | 1.39 | 1.17 | 1.15 | 1.30 | 1.52 | 1.71 | 1.262 | 0.598 | 46.10 | 7.9 |
| 7.7 | 1.44 | 1.20 | 1.13 | 1.27 | 1.45 | 1.66 | 1.261 | 0.579 | 45.17 | 7.5 |
| 7.8 | 1.49 | 1.24 | 1.12 | 1.25 | 1.39 | 1.58 | 1.262 | 0.558 | 44.14 | 7.1 |
| 7.9 | 1.54 | 1.27 | 1.13 | 1.25 | 1.35 | 1.50 | 1.267 | 0.540 | 43.22 | 6.8 |
| 8.0 | 1.57 | 1.29 | 1.18 | 1.26 | 1.31 | 1.43 | 1.273 | 0.524 | 42.47 | 6.5 |
| 8.1 | 1.58 | 1.32 | 1.23 | 1.27 | 1.26 | 1.39 | 1.281 | 0.510 | 41.83 | 6.3 |
| 8.2 | 1.60 | 1.38 | 1.28 | 1.27 | 1.21 | 1.38 | 1.292 | 0.498 | 41.37 | 6.1 |
| 8.3 | 1.62 | 1.45 | 1.31 | 1.28 | 1.20 | 1.37 | 1.304 | 0.492 | 41.37 | 6.1 |
| 8.4 | 1.62 | 1.51 | 1.33 | 1.29 | 1.22 | 1.36 | 1.313 | 0.491 | 41.78 | 6.1 |
| 8.5 | 1.61 | 1.53 | 1.34 | 1.29 | 1.24 | 1.35 | 1.318 | 0.491 | 42.29 | 6.1 |
| 8.6 | 1.61 | 1.55 | 1.36 | 1.28 | 1.26 | 1.35 | 1.321 | 0.490 | 42.70 | 6.1 |
| 8.7 | 1.61 | 1.56 | 1.37 | 1.26 | 1.27 | 1.34 | 1.324 | 0.488 | 43.00 | 6.1 |
| 8.8 | 1.64 | 1.57 | 1.37 | 1.24 | 1.28 | 1.34 | 1.327 | 0.485 | 43.25 | 6.1 |
| 8.9 | 1.67 | 1.57 | 1.38 | 1.24 | 1.29 | 1.33 | 1.332 | 0.484 | 43.63 | 6.1 |
| 9.0 | 1.70 | 1.58 | 1.38 | 1.26 | 1.31 | 1.32 | 1.337 | 0.485 | 44.23 | 6.2 |
| 9.1 | 1.71 | 1.57 | 1.39 | 1.29 | 1.33 | 1.30 | 1.339 | 0.487 | 44.96 | 6.2 |
| 9.2 | 1.71 | 1.55 | 1.40 | 1.31 | 1.33 | 1.30 | 1.340 | 0.490 | 45.67 | 6.3 |
| 9.3 | 1.71 | 1.54 | 1.41 | 1.34 | 1.31 | 1.29 | 1.340 | 0.491 | 46.30 | 6.3 |
| 9.4 | 1.70 | 1.55 | 1.41 | 1.38 | 1.30 | 1.28 | 1.340 | 0.492 | 46.90 | 6.3 |
| 9.5 | 1.67 | 1.56 | 1.42 | 1.40 | 1.30 | 1.27 | 1.340 | 0.493 | 47.51 | 6.3 |
| 9.6 | 1.64 | 1.56 | 1.45 | 1.41 | 1.31 | 1.26 | 1.339 | 0.495 | 48.17 | 6.3 |
| 9.7 | 1.61 | 1.56 | 1.47 | 1.41 | 1.32 | 1.27 | 1.338 | 0.497 | 48.85 | 6.3 |
| 9.8 | 1.59 | 1.55 | 1.48 | 1.40 | 1.32 | 1.28 | 1.337 | 0.498 | 49.48 | 6.3 |
| 9.9 | 1.57 | 1.55 | 1.48 | 1.39 | 1.32 | 1.30 | 1.336 | 0.500 | 50.14 | 6.4 |
| 10.0 | 1.56 | 1.55 | 1.48 | 1.39 | 1.31 | 1.31 | 1.335 | 0.502 | 50.84 | 6.4 |
| 10.1 | 1.54 | 1.56 | 1.47 | 1.39 | 1.32 | 1.33 | 1.334 | 0.504 | 51.58 | 6.4 |
| 10.2 | 1.52 | 1.58 | 1.45 | 1.38 | 1.33 | 1.34 | 1.332 | 0.507 | 52.44 | 6.5 |
| 10.5 | 1.47 | 1.51 | 1.40 | 1.31 | 1.40 | 1.31 | 1.313 | 0.511 | 54.43 | 6.4 |
| 11.0 | 1.50 | 1.42 | 1.40 | 1.32 | 1.36 | 1.29 | 1.302 | 0.508 | 56.69 | 6.3 |
| 11.5 | 1.44 | 1.37 | 1.34 | 1.32 | 1.30 | 1.30 | 1.282 | 0.509 | 59.33 | 6.2 |
| 12.0 | 1.38 | 1.36 | 1.32 | 1.27 | 1.26 | 1.24 | 1.264 | 0.497 | 60.45 | 5.9 |
| 12.5 | 1.36 | 1.33 | 1.31 | 1.22 | 1.21 | 1.17 | 1.250 | 0.480 | 60.80 | 5.5 |
| 13.0 | 1.40 | 1.37 | 1.35 | 1.16 | 1.23 | 1.17 | 1.263 | 0.470 | 61.98 | 5.4 |
| 13.5 | 1.44 | 1.34 | 1.33 | 1.17 | 1.24 | 1.18 | 1.263 | 0.473 | 64.69 | 5.5 |
| 14.0 | 1.43 | 1.31 | 1.33 | 1.25 | 1.21 | 1.20 | 1.262 | 0.484 | 68.69 | 5.7 |
| 14.5 | 1.36 | 1.29 | 1.29 | 1.31 | 1.24 | 1.23 | 1.252 | 0.503 | 73.98 | 6.0 |
| 15.0 | 1.26 | 1.19 | 1.22 | 1.23 | 1.19 | 1.19 | 1.213 | 0.496 | 75.35 | 5.7 |
| 15.5 | 1.22 | 1.21 | 1.20 | 1.19 | 1.15 | 1.13 | 1.201 | 0.482 | 75.78 | 5.4 |
| 16.0 | 1.30 | 1.24 | 1.25 | 1.07 | 1.05 | 1.03 | 1.205 | 0.436 | 70.75 | 4.6 |
| 16.5 | 1.39 | 1.36 | 1.35 | 1.16 | 1.11 | 1.09 | 1.252 | 0.448 | 74.84 | 5.0 |
| 17.0 | 1.37 | 1.35 | 1.35 | 1.23 | 1.20 | 1.16 | 1.258 | 0.475 | 81.90 | 5.5 |
| 17.5 | 1.33 | 1.30 | 1.35 | 1.30 | 1.26 | 1.25 | 1.257 | 0.506 | 89.76 | 6.0 |
| 18.0 | 1.29 | 1.27 | 1.28 | 1.34 | 1.29 | 1.28 | 1.247 | 0.523 | 95.39 | 6.3 |
| 18.5 | 1.23 | 1.21 | 1.26 | 1.38 | 1.30 | 1.29 | 1.233 | 0.537 | 100.66 | 6.5 |
| 19.0 | 1.18 | 1.19 | 1.22 | 1.45 | 1.32 | 1.43 | 1.232 | 0.569 | 109.55 | 7.1 |
| 19.5 | 1.10 | 1.22 | 1.13 | 1.44 | 1.38 | 1.45 | 1.221 | 0.583 | 115.17 | 7.4 |
| 20.0 | 1.13 | 1.17 | 1.07 | 1.55 | 1.49 | 1.50 | 1.226 | 0.618 | 125.21 | 8.1 |
| 20.5 | 0.91 | 1.01 | 0.92 | 1.67 | 1.61 | 1.54 | 1.186 | 0.678 | 140.78 | 9.4 |
| 21.0 | 0.68 | 0.85 | 0.80 | 1.60 | 1.66 | 1.52 | 1.130 | 0.706 | 150.19 | 10.2 |
| 21.5 | 0.59 | 0.58 | 0.66 | 1.50 | 1.59 | 1.50 | 1.062 | 0.720 | 156.90 | 11.0 |
| 22.0 | 0.50 | 0.51 | 0.59 | 1.38 | 1.45 | 1.41 | 1.011 | 0.700 | 156.01 | 10.8 |
| 22.5 | 0.49 | 0.53 | 0.60 | 1.31 | 1.42 | 1.40 | 1.004 | 0.684 | 155.91 | 10.4 |
| 23.0 | 0.47 | 0.36 | 0.45 | 1.33 | 1.41 | 1.44 | 0.970 | 0.717 | 167.17 | 11.7 |
| 23.5 | 0.35 | 0.24 | 0.30 | 1.37 | 1.34 | 1.46 | 0.927 | 0.751 | 178.78 | 13.3 |
| 24.0 | 0.12 | 0.12 | 0.02 | 1.23 | 1.17 | 1.24 | 0.808 | 0.752 | 182.93 | 15.7 |
| 24.5 | 0.08 | 0.10 | 0.05 | 0.99 | 0.99 | 0.97 | 0.728 | 0.674 | 167.35 | 15.4 |
| 25.0 | 0.15 | 0.15 | 0.15 | 0.85 | 0.85 | 0.84 | 0.708 | 0.596 | 150.96 | 13.4 |

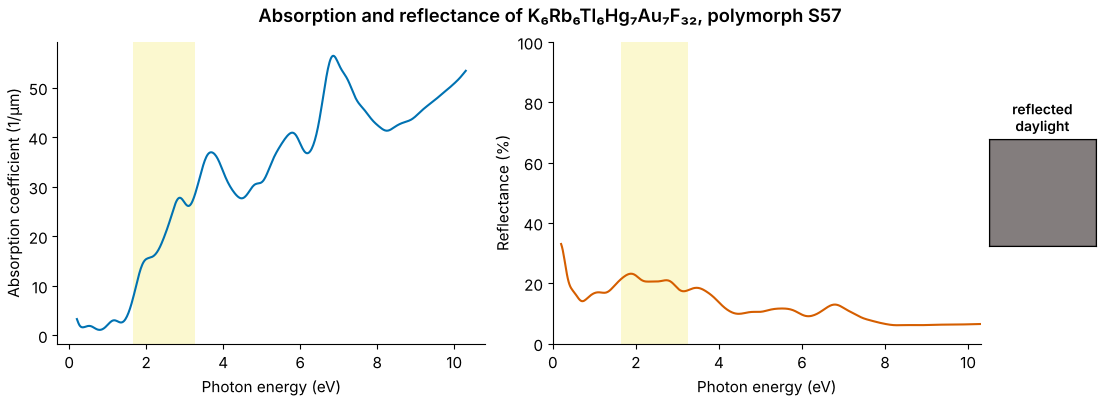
The absorption coefficient of the mean permittivity (left), and the reflectance face on as a mean over polarisations, smoothed by 0.05 eV (middle). Yellow marks the visible range. The square is the colour of reflected daylight.

Reflected daylight has the CIELAB coordinates L* 53, a* 2, b* 1, which is grey.

These are the most prominent peaks of the mean ε₂ between bands below 10 eV, after smoothing by 0.1 eV.

| Energy (eV) | ε₂ |
| --- | --- |
| 0.48 | 1.13 |
| 2.72 | 3.90 |
| 6.74 | 2.36 |

#### Energy loss and films

A fast electron loses energy in proportion to −Im(1/ε), which peaks at a plasmon, where ε₁ passes through zero. A peak at which ε₁ stays far from zero comes from transitions between bands, and the main plasmon can lie above the range shown. Local fields, which are left out, move such peaks. The curve is highest near the end of its range, and isn't reliable there, since local fields can damp such a rise strongly and the calculated bands are running out.

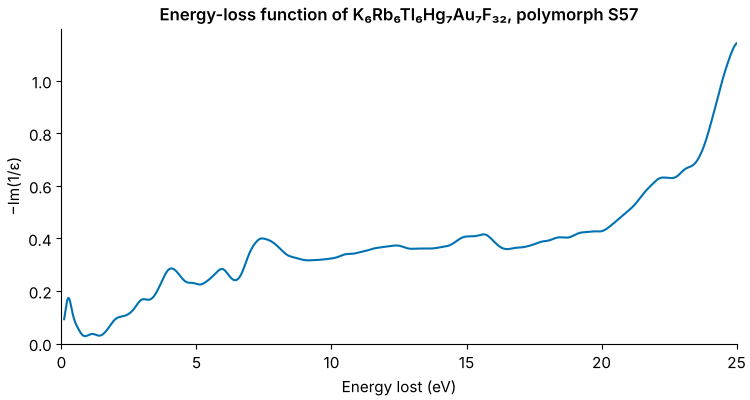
The loss function of the mean permittivity, as fast electrons would see it at small angles, smoothed by 0.1 eV.

A free-standing film of thickness d passes the share |(1 − r²) e^(iδ) / (1 − r² e^(2iδ))|² of the light, with r = (√ε − 1)/(√ε + 1) and δ = 2π √ε d/λ. The table gives it in %, for the mean permittivity.

| Wavelength (nm) | 5 nm | 20 nm | 50 nm |
| --- | --- | --- | --- |
| 193 | 74.0 | 37.7 | 12.5 |
| 248 | 78.9 | 45.0 | 20.0 |
| 355 | 74.1 | 37.3 | 14.7 |
| 405 | 78.8 | 44.2 | 21.0 |
| 486 | 79.0 | 43.8 | 22.0 |
| 589 | 83.6 | 51.4 | 27.7 |
| 656 | 83.8 | 51.2 | 27.3 |
| 1064 | 96.2 | 82.8 | 59.0 |
| 1550 | 98.6 | 93.0 | 78.7 |
| 2500 | 98.0 | 92.0 | 80.4 |

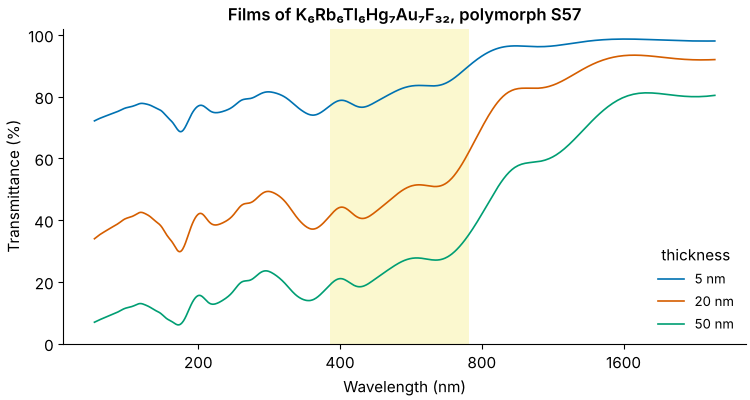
The transmittance of free-standing films of fine grains. Yellow marks the visible range.

#### Error bars

Each value was found again on each mesh alone. Its error bar is their standard deviation. The meshes are close to each other, and all have the same count along a₂ and a₃, so that covers only part of the sampling's error, and not the smearing, the functional or the assumed damping. Every mesh has the carriers' plasma energies, whose own error is left out.

|  | Value | 2×2×2 | 3×2×2 | 4×2×2 | ± |
| --- | --- | --- | --- | --- | --- |
| Plasma edge along x, where ε₁ first rises through zero (eV) | 0.36 | 0.43 | 0.37 | 0.30 | 0.06 |
| Reflectance at 193 nm (%) | 10.3 | 10.5 | 10.3 | 10.2 | 0.2 |
| Reflectance at 450 nm (%) | 21.1 | 22.0 | 20.7 | 20.6 | 0.7 |
| Reflectance at 589 nm (%) | 21.3 | 21.5 | 21.9 | 20.6 | 0.7 |
| Reflectance at 1550 nm (%) | 14.6 | 16.0 | 14.0 | 14.0 | 1.2 |

#### Limits

n, k, α, the loss function and the films use the plain mean of ε, which is rough wherever ε₁ has unlike signs along the axes.

## Fermi surface and conduction of K6Rb6Tl6Hg7Au7F32 (S57)

The bands are VASP's, in r²SCAN, with a Hubbard U where the polymorph has one.

The values are those of state S57, which stands for the polymorph.

The cell, in Å, is the one relaxed in r²SCAN+rVV10, with 64 atoms. Tensors are in its Cartesian frame.

```
    6.8573    -0.0027     0.0144
    1.1031    11.1392     0.0050
    3.3058     4.1776    15.9649
```

The density was found in r²SCAN without spin polarisation or U, in VASP, with plane waves to 500 eV on a 5×3×2 mesh. The last run stopped on the change in energy, with the density's residual still at 0.033. The levels were then calculated on an 8×6×4 mesh, at 100 distinct points, and BoltzTraP2's Fourier series carried them to a 75×45×33 one. All that took 17838 s on 60 CPUs (Intel Xeon). These are the levels of the 4 bands that come nearest to the Fermi level, in eV from VASP's value of it, at the 100 points where one is nearest.

| k | Band 346 | Band 347 | Band 348 | Band 349 |
| --- | --- | --- | --- | --- |
| (0.25, 0.167, 0) | −0.665 | −0.549 | −0.015 | 1.066 |
| (−0.25, −0.167, 0.25) | −0.666 | −0.549 | −0.015 | 1.066 |
| (0.25, 0.167, 0.5) | −0.667 | −0.549 | −0.015 | 1.065 |
| (0.25, 0.167, 0.25) | −0.666 | −0.549 | −0.016 | 1.065 |
| (−0.25, −0.333, 0.25) | −0.626 | −0.559 | −0.020 | 1.057 |
| (0.25, 0.333, 0) | −0.625 | −0.558 | −0.021 | 1.058 |
| (0.25, 0.333, 0.25) | −0.626 | −0.559 | −0.021 | 1.056 |
| (0.25, 0.333, 0.5) | −0.626 | −0.559 | −0.021 | 1.056 |
| (−0.25, 0, 0.25) | −0.720 | −0.550 | −0.028 | 1.072 |
| (0.25, 0, 0.5) | −0.721 | −0.551 | −0.028 | 1.072 |
| (0.25, 0, 0) | −0.720 | −0.550 | −0.029 | 1.073 |
| (0.25, 0, 0.25) | −0.721 | −0.550 | −0.029 | 1.073 |
| (−0.25, 0.167, 0.5) | −0.789 | −0.531 | −0.044 | 1.068 |
| (−0.25, 0.167, 0) | −0.788 | −0.529 | −0.045 | 1.070 |
| (−0.25, 0.167, 0.25) | −0.788 | −0.530 | −0.045 | 1.068 |
| (0.25, −0.167, 0.25) | −0.789 | −0.530 | −0.045 | 1.069 |
| (0.25, 0.5, 0) | −0.672 | −0.526 | −0.050 | 1.056 |
| (0.25, 0.5, 0.25) | −0.673 | −0.527 | −0.050 | 1.055 |
| (−0.25, 0.5, 0.25) | −0.672 | −0.527 | −0.050 | 1.055 |
| (0.25, 0.5, 0.5) | −0.672 | −0.528 | −0.050 | 1.054 |
| (−0.25, 0.333, 0.5) | −0.771 | −0.509 | −0.060 | 1.058 |
| (−0.25, 0.333, 0) | −0.771 | −0.507 | −0.061 | 1.061 |
| (−0.25, 0.333, 0.25) | −0.771 | −0.508 | −0.061 | 1.059 |
| (0.25, −0.333, 0.25) | −0.772 | −0.508 | −0.061 | 1.060 |
| (−0.125, 0.333, 0) | −0.644 | −0.480 | 0.163 | 0.656 |
| (0.125, −0.333, 0.25) | −0.644 | −0.480 | 0.163 | 0.656 |
| (−0.125, 0.333, 0.25) | −0.644 | −0.480 | 0.164 | 0.655 |
| (−0.125, 0.333, 0.5) | −0.644 | −0.481 | 0.164 | 0.654 |
| (0.125, 0.5, 0) | −0.568 | −0.536 | 0.171 | 0.646 |
| (0.125, 0.5, 0.25) | −0.568 | −0.537 | 0.171 | 0.646 |
| (0.125, 0.5, 0.5) | −0.568 | −0.537 | 0.171 | 0.645 |
| (−0.125, 0.5, 0.25) | −0.568 | −0.536 | 0.172 | 0.645 |
| (−0.125, 0.167, 0) | −0.640 | −0.462 | 0.176 | 0.662 |
| (−0.125, 0.167, 0.25) | −0.641 | −0.463 | 0.176 | 0.661 |
| (0.125, −0.167, 0.25) | −0.641 | −0.463 | 0.176 | 0.662 |
| (−0.125, 0.167, 0.5) | −0.641 | −0.463 | 0.177 | 0.661 |
| (0.125, 0.333, 0.25) | −0.600 | −0.479 | 0.191 | 0.641 |
| (0.125, 0, 0) | −0.614 | −0.455 | 0.192 | 0.656 |
| (0.125, 0.333, 0) | −0.599 | −0.478 | 0.192 | 0.642 |
| (0.125, 0, 0.25) | −0.616 | −0.455 | 0.192 | 0.656 |
| (−0.125, −0.333, 0.25) | −0.600 | −0.478 | 0.192 | 0.641 |
| (0.125, 0.333, 0.5) | −0.601 | −0.478 | 0.192 | 0.640 |
| (−0.125, 0, 0.25) | −0.615 | −0.455 | 0.193 | 0.655 |
| (0.125, 0, 0.5) | −0.617 | −0.454 | 0.193 | 0.655 |
| (0.125, 0.167, 0.25) | −0.618 | −0.444 | 0.199 | 0.645 |
| (0.125, 0.167, 0) | −0.617 | −0.444 | 0.200 | 0.645 |
| (0.125, 0.167, 0.5) | −0.620 | −0.443 | 0.200 | 0.645 |
| (−0.125, −0.167, 0.25) | −0.619 | −0.443 | 0.201 | 0.645 |
| (0.375, 0.5, 0) | −0.735 | −0.592 | −0.217 | 1.333 |
| (0.375, 0.5, 0.25) | −0.736 | −0.593 | −0.217 | 1.332 |
| (−0.375, 0.5, 0.25) | −0.736 | −0.593 | −0.217 | 1.331 |
| (0.375, 0.5, 0.5) | −0.736 | −0.594 | −0.217 | 1.330 |
| (−0.375, 0.333, 0) | −0.775 | −0.646 | −0.223 | 1.295 |
| (−0.375, 0.333, 0.25) | −0.775 | −0.647 | −0.223 | 1.292 |
| (0.375, −0.333, 0.25) | −0.775 | −0.647 | −0.223 | 1.295 |
| (−0.375, 0.333, 0.5) | −0.775 | −0.648 | −0.223 | 1.292 |
| (0.375, 0.333, 0) | −0.759 | −0.577 | −0.224 | 1.341 |
| (−0.375, −0.333, 0.25) | −0.760 | −0.577 | −0.224 | 1.340 |
| (0.375, 0.333, 0.25) | −0.759 | −0.578 | −0.225 | 1.339 |
| (0.375, 0.333, 0.5) | −0.760 | −0.578 | −0.225 | 1.338 |
| (−0.375, 0.167, 0) | −0.845 | −0.670 | −0.238 | 1.267 |
| (−0.375, 0.167, 0.25) | −0.846 | −0.671 | −0.238 | 1.265 |
| (0.375, −0.167, 0.25) | −0.846 | −0.671 | −0.239 | 1.267 |
| (−0.375, 0.167, 0.5) | −0.846 | −0.672 | −0.239 | 1.266 |
| (0.375, 0.167, 0) | −0.800 | −0.611 | −0.245 | 1.324 |
| (0.375, 0.167, 0.25) | −0.800 | −0.611 | −0.245 | 1.322 |
| (−0.375, −0.167, 0.25) | −0.801 | −0.612 | −0.245 | 1.323 |
| (0.375, 0.167, 0.5) | −0.801 | −0.612 | −0.245 | 1.321 |
| (0.375, 0, 0) | −0.835 | −0.660 | −0.251 | 1.287 |
| (−0.375, 0, 0.25) | −0.836 | −0.661 | −0.251 | 1.286 |
| (0.375, 0, 0.25) | −0.835 | −0.660 | −0.252 | 1.286 |
| (0.375, 0, 0.5) | −0.836 | −0.661 | −0.252 | 1.285 |
| (0.5, 0.5, 0) | −0.828 | −0.527 | −0.309 | 1.359 |
| (0.5, 0.5, 0.25) | −0.828 | −0.528 | −0.310 | 1.358 |
| (0.5, 0.5, 0.5) | −0.828 | −0.528 | −0.311 | 1.357 |
| (0.5, 0.333, 0) | −0.865 | −0.553 | −0.325 | 1.329 |
| (0.5, 0.333, 0.25) | −0.865 | −0.553 | −0.326 | 1.328 |
| (0.5, −0.333, 0.25) | −0.865 | −0.553 | −0.326 | 1.328 |
| (0.5, 0.333, 0.5) | −0.865 | −0.554 | −0.327 | 1.327 |
| (0.5, 0.167, 0) | −0.955 | −0.593 | −0.356 | 1.291 |
| (0.5, 0.167, 0.25) | −0.955 | −0.594 | −0.356 | 1.290 |
| (0.5, −0.167, 0.25) | −0.955 | −0.594 | −0.356 | 1.291 |
| (0.5, 0.167, 0.5) | −0.955 | −0.594 | −0.357 | 1.289 |
| (0.5, 0, 0) | −1.007 | −0.612 | −0.369 | 1.279 |
| (0.5, 0, 0.25) | −1.007 | −0.612 | −0.370 | 1.278 |
| (0.5, 0, 0.5) | −1.008 | −0.613 | −0.371 | 1.277 |
| (0, 0.5, 0.5) | −0.669 | −0.483 | 0.385 | 0.581 |
| (0, 0.5, 0) | −0.670 | −0.480 | 0.386 | 0.582 |
| (0, 0.5, 0.25) | −0.670 | −0.482 | 0.386 | 0.582 |
| (0, 0.333, 0.25) | −0.671 | −0.461 | 0.388 | 0.581 |
| (0, 0.333, 0.5) | −0.671 | −0.462 | 0.388 | 0.580 |
| (0, 0.333, 0) | −0.671 | −0.460 | 0.389 | 0.581 |
| (0, −0.333, 0.25) | −0.671 | −0.461 | 0.390 | 0.581 |
| (0, 0.167, 0.25) | −0.635 | −0.453 | 0.391 | 0.581 |
| (0, 0, 0) | −0.597 | −0.465 | 0.392 | 0.582 |
| (0, 0.167, 0) | −0.635 | −0.452 | 0.392 | 0.581 |
| (0, 0, 0.25) | −0.598 | −0.466 | 0.392 | 0.582 |
| (0, 0.167, 0.5) | −0.635 | −0.454 | 0.392 | 0.581 |
| (0, −0.167, 0.25) | −0.635 | −0.453 | 0.393 | 0.581 |
| (0, 0, 0.5) | −0.598 | −0.467 | 0.393 | 0.582 |

For the density VASP printed:

```
       N       E                     dE             d eps       ncg     rms          rms(c)
DAV:   1    -0.147266053377E+04   -0.14727E+04   -0.12126E+02 23940   0.134E+02    0.714E+01
DAV:   2    -0.146406641765E+04    0.85941E+01   -0.42502E+02 24240   0.114E+02    0.285E+02
DAV:   3    -0.145243390870E+04    0.11633E+02   -0.24328E+02 23565   0.347E+01    0.146E+02
DAV:   4    -0.144583977297E+04    0.65941E+01   -0.78761E+01 24720   0.514E+01    0.757E+01
DAV:   5    -0.139495089475E+04    0.50889E+02   -0.30931E+02 25620   0.298E+01    0.307E+01
DAV:   6    -0.138771740451E+04    0.72335E+01   -0.23026E+01 24420   0.212E+01    0.310E+01
DAV:   7    -0.138631995293E+04    0.13975E+01   -0.43474E+00 25215   0.106E+01    0.235E+01
DAV:   8    -0.138547886479E+04    0.84109E+00   -0.24070E+00 25905   0.111E+01    0.142E+01
DAV:   9    -0.138547245516E+04    0.64096E-02   -0.87161E-01 22980   0.388E+00    0.126E+01
DAV:  10    -0.138536860323E+04    0.10385E+00   -0.84410E-02 25635   0.158E+00    0.110E+01
DAV:  11    -0.138516563949E+04    0.20296E+00   -0.10686E-01 25680   0.234E+00    0.715E+00
DAV:  12    -0.138507768882E+04    0.87951E-01   -0.15873E-01 25470   0.206E+00    0.490E+00
DAV:  13    -0.138505956681E+04    0.18122E-01   -0.21633E-02 24030   0.559E-01    0.455E+00
DAV:  14    -0.138502821883E+04    0.31348E-01   -0.48417E-03 19830   0.552E-01    0.418E+00
DAV:  15    -0.138496651075E+04    0.61708E-01   -0.24494E-02 22905   0.930E-01    0.300E+00
DAV:  16    -0.138493499758E+04    0.31513E-01   -0.28907E-02 23895   0.751E-01    0.231E+00
DAV:  17    -0.138493561615E+04   -0.61857E-03   -0.55256E-03 19845   0.232E-01    0.235E+00
DAV:  18    -0.138492898145E+04    0.66347E-02   -0.19522E-04 11340   0.265E-01    0.230E+00
DAV:  19    -0.138490584933E+04    0.23132E-01   -0.75847E-03 22170   0.839E-01    0.204E+00
DAV:  20    -0.138488109593E+04    0.24753E-01   -0.26741E-02 23295   0.135E+00    0.117E+00
DAV:  21    -0.138487859990E+04    0.24960E-02   -0.23068E-02 23415   0.573E-01    0.104E+00
DAV:  22    -0.138487843243E+04    0.16746E-03   -0.25505E-03 19635   0.192E-01    0.112E+00
DAV:  23    -0.138487808948E+04    0.34295E-03   -0.87733E-05 10125   0.730E-02    0.110E+00
DAV:  24    -0.138487806932E+04    0.20163E-04   -0.62889E-05  9135   0.405E-02    0.109E+00
DAV:  25    -0.138487812025E+04   -0.50930E-04   -0.34512E-05  8880   0.347E-02    0.109E+00
DAV:  26    -0.138487730481E+04    0.81544E-03   -0.37788E-04 12900   0.173E-01    0.113E+00
DAV:  27    -0.138487782821E+04   -0.52340E-03   -0.25162E-04 10815   0.198E-01    0.990E-01
DAV:  28    -0.138487610380E+04    0.17244E-02   -0.14705E-03 17835   0.257E-01    0.690E-01
DAV:  29    -0.138487524871E+04    0.85509E-03   -0.49892E-03 21345   0.556E-01    0.960E-01
DAV:  30    -0.138487546043E+04   -0.21172E-03   -0.22338E-03 17280   0.136E-01    0.848E-01
DAV:  31    -0.138487507075E+04    0.38968E-03   -0.24851E-04 11310   0.134E-01    0.679E-01
DAV:  32    -0.138487474441E+04    0.32634E-03   -0.77989E-04 15030   0.140E-01    0.399E-01
DAV:  33    -0.138487477486E+04   -0.30458E-04   -0.35140E-04 12345   0.940E-02    0.331E-01
DAV:  34    -0.138487476730E+04    0.75625E-05   -0.91882E-05  8520   0.514E-02
   1 F= -.13848748E+04 E0= -.13848661E+04  d E =-.172681E-01
```

### The Fermi surface

Counting the electrons on the fine mesh at 300 K puts the Fermi level −38 meV from VASP's. The sheets are:

| Band | Share of the zone filled | States per eV and cell | Speed (10⁶ m/s) | Width (eV) |
| --- | --- | --- | --- | --- |
| 348 | 0.500 | 2.61 | 0.26 | 0.76 |

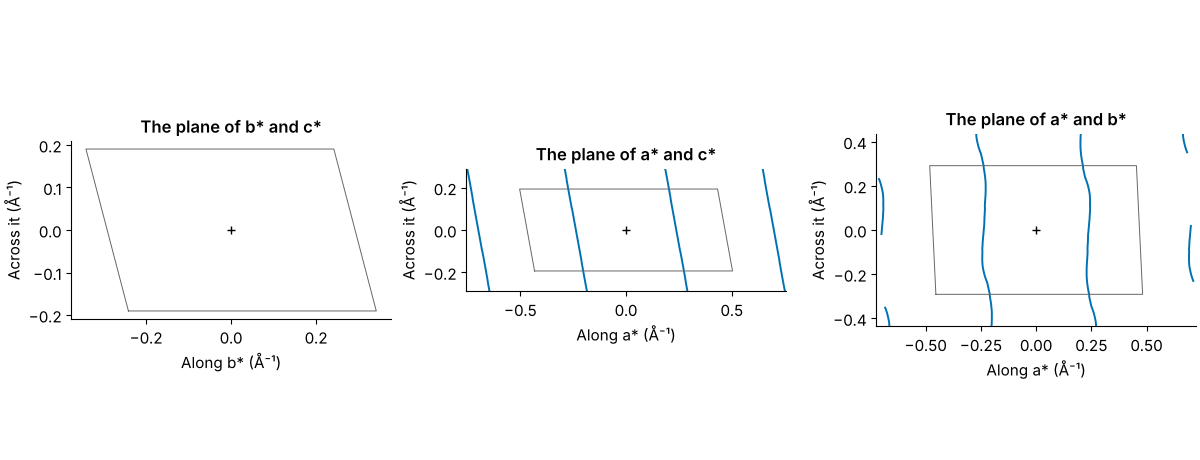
The Fermi surface of K6Rb6Tl6Hg7Au7F32 (S57), cut by three planes through Γ, which the cross marks. The grey outline is one cell of the reciprocal lattice, whose a*, b* and c* lie along the Cartesian directions (0.98, −0.10, −0.18), (0.00, 0.97, −0.25) and (0.00, 0.00, 1.00). No sheet crosses a plane that is empty.

### Conduction

With one time τ between collisions, σ/τ = e² ∑ vv (−∂f/∂E) over a unit volume. At 300 K, in 10¹⁹ S/(m s), it is:

```
    2.240    -0.007     0.005
   -0.007     0.027     0.000
    0.005     0.000     0.000
```

Each principal value gives a plasma energy ħ√(σ/τε₀). With one free path λ instead, σ/λ is the same sum with each term over its speed. In 10¹⁴ S/m² it is:

```
    0.866    -0.001     0.002
   -0.001     0.011     0.000
    0.002     0.000     0.000
```

1 band crosses the Fermi level, with 0.041 states per eV and atom and a root mean square speed of 0.26×10⁶ m/s. The unscreened plasma energies along the principal axes are under 0.01, 0.11 and 1.0 eV. The product of the resistivity and the free path is 340×10⁻¹⁶ Ω m², the inverse of the mean σ/λ, which is for grains side by side.

| T (K) | Fermi level (meV) | States per eV and atom | σ/τ (S/(m s)) | σ/τ on the coarser mesh | S (μV/K) | S on the coarser mesh |
| --- | --- | --- | --- | --- | --- | --- |
| 300 | −38 | 0.0407 | 7.56×10¹⁸ | 1.10×10¹⁹ | −2.0 | −6.7 |
| 600 | −36 | 0.0396 | 7.81×10¹⁸ | 1.07×10¹⁹ | −11.6 | −13.2 |
| 900 | −31 | 0.0394 | 7.90×10¹⁸ | 1.02×10¹⁹ | −19.7 | −16.9 |

### Limits

The cell has an odd number of electrons, so without spin polarisation it must come out as a metal. A doubled cell or magnetic order may open a gap, and this calculation tried neither. The crystal conducts over twenty times better along (1.00, 0.00, 0.00) than across it. A metal so nearly one-dimensional is prone to a distortion or a spin wave that a larger cell would allow. Across that axis band transport hardly applies. Spin–orbit coupling, which is strong on Au, Hg and Tl, may split bands and reshape the sheets. A mesh twice as coarse, on the same density, changes the mean σ/τ by 45%, and a Fourier series smooths the places where bands cross. Spin–orbit coupling is left out. The time between collisions wasn't calculated, since that needs the coupling to phonons, so no resistivity is predicted. One time for all carriers often gives a metal's Seebeck coefficient the wrong sign.
